# Simulated properties of Zn3Ag2As2O9, polymorph S1 (part 2 of 2)

The nominal charges in Zn3Ag2As2O9 are Zn +2, Ag +1, As +5 and O -2. A structure search gave the polymorphs and their orderings their names. “The learned potential” is the interatomic potential of that search. PET-MAD and PET-OMat are open learned potentials, and are named wherever they're used. These logs supplement a report on the compound, whose other calculations supply the inputs that aren't derived here.

S1, an ordered state, as relaxed in r²SCAN+rVV10 with no U, in fractional coordinates:
P1; a 5.644, b 5.759, c 6.718, α 104.7, β 103.5, γ 97.7
Zn 0.499 0.529 0.671
Zn 0.844 0.229 0.822
Zn 0.200 0.977 0.556
Ag 0.582 0.856 0.275
Ag 0.411 0.347 0.068
As 0.019 0.810 0.989
As 0.924 0.418 0.408
O 0.500 0.213 0.707
O 0.832 0.314 0.141
O 0.194 0.959 0.242
O 0.079 0.000 0.840
O 0.107 0.543 0.898
O 0.924 0.178 0.513
O 0.719 0.588 0.484
O 0.706 0.761 0.954
O 0.210 0.614 0.499
Zn has 4 or 5 O at 1.90–2.18 Å; Ag has 4 or 5 O at 2.32–2.80 Å; As has 4 O at 1.67–1.72 Å.
By those neighbours, the Zn polyhedra share corners and edges with one another and form sheets; the Ag polyhedra share corners with one another and form isolated groups; no two As share an anion. All the bonds between cations and anions together form a three-dimensional network.

A calculation below may use another cell or other axes, or relax the structure again.

## Dopants and hydrogen in polymorph S1 of Zn₃Ag₂As₂O₉

### The set-up

A dopant is useful if it takes a site as an ion of another charge, and leaves its spare electron or hole in a band. For each of the crystal's ions, the ion of one charge more or less that is nearest to it in tabulated radius, from a list of common dopants, was tried where one was near enough. Hydrogen, which gets into most crystals, was put between the sites.

The supercell of 80 atoms, the settings of VASP's r²SCAN+rVV10, the formation energy and the crystal's chemical potentials are those of the native point defects. There the perfect cell's energy was −845.4959 eV, and HSE06's band edges gave E_v = 1.576 eV and a gap of 2.50 eV.

### The dopants' chemical potentials

Each dopant is as rich as it can be without forming its pure element, or one of a few of its binaries with the crystal's elements. Unlike the crystal's own competing phases, these keep their calculated energies. Its other compounds weren't calculated, and any that form first would raise its formation energy, so these values favour dissolving it. The transition levels don't depend on that. A substitute was tried ionised and neutral, and with one more carrier if the neutral one kept its first, since two carriers together can be cheaper than one.

VASP's last line for each pure dopant is this, with the cell that it's for.

```
Sc2     1 F= -.22176617E+02 E0= -.22167496E+02  d E =-.182422E-01
Li1     1 F= -.23164474E+01 E0= -.23148490E+01  d E =-.319677E-02
Sr1     1 F= -.14837438E+02 E0= -.14833116E+02  d E =-.864406E-02
Si2     1 F= -.17405182E+02 E0= -.17405182E+02  d E =-.170225E-09
N8      1 F= -.71353963E+02 E0= -.71353963E+02  d E =-.110970E-37
F4      1 F= -.11426469E+02 E0= -.11426469E+02  d E =-.148604E-58
H2      1 F= -.68199768E+01 E0= -.68199768E+01  d E =-.303716E-40
```

So for each atom they have −11.0837 eV for Sc, −2.3148 eV for Li, −14.8331 eV for Sr, −8.7026 eV for Si, −8.9192 eV for N, −2.8566 eV for F and −3.4100 eV for H.

For the binaries it printed these.

```
Sc4O6       1 F= -.11761261E+03 E0= -.11761261E+03  d E =-.346371E-43
Li2O1       1 F= -.16435675E+02 E0= -.16435675E+02  d E =-.210777E-18
Li4O4       1 F= -.44905064E+02 E0= -.44905064E+02  d E =-.386056E-12
Li2O4       1 F= -.33606047E+02 E0= -.33596628E+02  d E =-.188379E-01
Sr1O1       1 F= -.26671684E+02 E0= -.26671684E+02  d E =-.159330E-17
Sr1O2       1 F= -.32811781E+02 E0= -.32811781E+02  d E =-.103857E-11
Si3O6       1 F= -.88068474E+02 E0= -.88068474E+02  d E =-.595657E-55
Zn6N4       1 F= -.87698513E+02 E0= -.87698214E+02  d E =-.598784E-03
Zn2F4       1 F= -.44007214E+02 E0= -.44007214E+02  d E =-.699094E-46
Ag1F1       1 F= -.26122686E+02 E0= -.26122084E+02  d E =-.120432E-02
Ag2F1       1 F= -.47460718E+02 E0= -.47460114E+02  d E =-.120843E-02
Ag4F8       1 F= -.12247185E+03 E0= -.12246064E+03  d E =-.224289E-01  mag=     2.9581
As2F10      1 F= -.83668472E+02 E0= -.83668472E+02  d E =-.116581E-27
As4F12      1 F= -.12843375E+03 E0= -.12843375E+03  d E =-.393781E-25
H8O4        1 F= -.62948290E+02 E0= -.62948290E+02  d E =-.252771E-42
```

A binary D_m X_n with a formation energy ΔH from the pure elements allows at most Δμ(D) = (ΔH − n Δμ(X))/m.

| Binary | ΔH (eV for its formula) | Most Δμ of the dopant, O-rich (eV) | Most Δμ of the dopant, O-poor (eV) |
|---|---|---|---|
| Sc₂O₃ | −19.61 | −9.86 | −8.62 |
| Li₂O | −6.13 | −3.08 | −2.67 |
| LiO | −3.24 | −3.27 | −2.45 |
| LiO₂ | −3.13 | −3.20 | −1.55 |
| SrO | −6.16 | −6.20 | −5.37 |
| SrO₂ | −6.63 | −6.70 | −5.05 |
| SiO₂ | −9.30 | −9.37 | −7.72 |
| Zn₃N₂ | −0.32 | 5.04 | 3.80 |
| ZnF₂ | −7.73 | −2.13 | −2.54 |
| AgF | −2.23 | −1.85 | −2.27 |
| Ag₂F | −2.53 | −1.78 | −2.60 |
| AgF₂ | −3.87 | −1.75 | −1.95 |
| AsF₅ | −12.96 | −1.57 | −1.98 |
| AsF₃ | −8.94 | −1.28 | −1.96 |
| H₂O | −3.24 | −1.64 | −1.23 |

The lowest limit counts, and the pure element's is 0.

| Dopant | Δμ, O-rich (eV) | Δμ, O-poor (eV) |
|---|---|---|
| Sc | −9.86, by Sc₂O₃ | −8.62, by Sc₂O₃ |
| Li | −3.27, by LiO | −2.67, by Li₂O |
| Sr | −6.70, by SrO₂ | −5.37, by SrO |
| Si | −9.37, by SiO₂ | −7.72, by SiO₂ |
| N | 0.00, by N | 0.00, by N |
| F | −2.13, by ZnF₂ | −2.60, by Ag₂F |
| H | −1.64, by H₂O | −1.23, by H₂O |

### Choosing each dopant's site

Each was first relaxed on every distinct site, neutral, in the potential PET-MAD, which returned these energies in eV. A star marks a relaxation that hadn't ended. An element's distinct sites are numbered, and so are the voids between the atoms, the widest first.

| Dopant | Sites |
|---|---|
| Sc-on-Zn substitute | Zn1 −466.841; Zn2 −467.069; Zn3 −467.128 |
| Li-on-Zn substitute | Zn1 −458.964; Zn2 −458.883; Zn3 −458.984 |
| Sr-on-Ag substitute | Ag1 −462.455; Ag2 −462.862 |
| Si-on-As substitute | As1 −462.661; As2 −462.859 |
| N-on-O substitute | O1 −457.105; O2 −457.293; O3 −457.511; O4 −457.575; O5 −457.380; O6 −457.591; O7 −457.731; O8 −457.438; O9 −457.702 |
| F-on-O substitute | O1 −456.111; O2 −455.448; O3 −455.235; O4 −455.023; O5 −455.333; O6 −455.006; O7 −455.328; O8 −455.144; O9 −454.606 |
| H interstitial | void 1 −459.948*; void 2 −462.454; void 3 −460.663; void 4 −458.896*; void 5 −460.288*; void 6 −460.867; void 7 −460.659; void 8 −460.502* |

Together these 36 relaxations took 2 min of wall time on 60 CPU cores.

### The dopants, one by one

Each cell's orbitals, correction and error bar are found as for the native defects.

#### The Sc-on-Zn substitute, on site Zn3

##### Charge +1

VASP printed this energy after each step of the relaxation, in eV, and then these last iterations.

```
   1 F= -.85670879E+03 E0= -.85670879E+03  d E =-.625446E-60
   1 F= -.85628547E+03 E0= -.85628547E+03  d E =-.856285E+03
   2 F= -.85699205E+03 E0= -.85699205E+03  d E =-.856992E+03
   3 F= -.85698856E+03 E0= -.85698856E+03  d E =-.856989E+03
   4 F= -.85706515E+03 E0= -.85706515E+03  d E =-.857065E+03
   5 F= -.85706150E+03 E0= -.85706150E+03  d E =-.857062E+03
   6 F= -.85707968E+03 E0= -.85707968E+03  d E =-.857080E+03
   7 F= -.85707929E+03 E0= -.85707929E+03  d E =-.857079E+03
   8 F= -.85708321E+03 E0= -.85708321E+03  d E =-.857083E+03
   9 F= -.85708323E+03 E0= -.85708323E+03  d E =-.857083E+03
  10 F= -.85708417E+03 E0= -.85708417E+03  d E =-.857084E+03
   1 F= -.85708353E+03 E0= -.85708353E+03  d E =-.891652E-13
   1 F= -.85708428E+03 E0= -.85708428E+03  d E =-.304388E-11

       N       E                     dE             d eps       ncg     rms          rms(c)
...
DAV:   2    -0.857091858389E+03    0.63592E-02   -0.11204E-01   848   0.181E+00    0.498E-01
DAV:   3    -0.857085531399E+03    0.63270E-02   -0.13798E-02   736   0.584E-01    0.271E-01
DAV:   4    -0.857084235099E+03    0.12963E-02   -0.22962E-02  1152   0.753E-01    0.145E-01
DAV:   5    -0.857084545927E+03   -0.31083E-03   -0.76036E-03   688   0.287E-01    0.155E-01
DAV:   6    -0.857084307188E+03    0.23874E-03   -0.26993E-03   928   0.159E-01    0.549E-02
DAV:   7    -0.857084282311E+03    0.24876E-04   -0.39718E-04   392   0.775E-02
   1 F= -.85708428E+03 E0= -.85708428E+03  d E =-.304388E-11

  free  energy   TOTEN  =      -857.08428231 eV
  energy  without entropy=     -857.08428231  energy(sigma->0) =     -857.08428231
```

At this charge every ion could keep its nominal one. It started from the perfect crystal's positions, slightly shaken. In 13 steps F fell by 0.38 eV, E0 ended at −857.0843 eV, and the largest force ended at 0.022 eV/Å. Its electrons are even in number, and this run had no unpaired spins. The relaxation and the second sampling of k took 24 min of wall time on 16 CPU cores.

Its atoms are O 1 to 45, Sc 46, Zn 47 to 60, As 61 to 70 and Ag 71 to 80. These are the relaxed atoms nearest to the defect, and any others that moved far.

| Atom | From the defect (Å) | Offset x, y, z (Å) | Moved (Å) |
|---|---|---|---|
| Sc46 (the defect's) | 0.00 | 0.00 0.00 0.00 | 0.04 |
| O1 | 1.91 | 1.32 1.09 0.86 | 0.07 |
| O33 | 2.07 | −1.61 1.27 −0.32 | 0.04 |
| O39 | 2.08 | 0.51 0.43 −1.97 | 0.08 |
| O45 | 2.11 | 0.52 −2.01 −0.36 | 0.10 |
| O4 | 2.13 | −1.10 −0.38 1.78 | 0.03 |
| O25 | 2.96 | −2.16 −1.98 −0.42 | 0.16 |
| As66 | 3.19 | −0.83 −2.93 −0.94 | 0.04 |
| Zn57 | 3.25 | −2.64 0.94 1.66 | 0.06 |
| Zn47 | 3.30 | 1.13 3.01 0.72 | 0.07 |
| Ag79 | 3.32 | 2.79 −0.14 −1.81 | 0.08 |
| As68 | 3.43 | −1.63 2.86 −0.96 | 0.05 |
| Ag75 | 3.47 | −2.95 −0.13 −1.82 | 0.05 |
| Zn59 | 3.51 | 1.96 −2.83 0.70 | 0.12 |

VASP's levels round the last filled one were these, in eV.

```
 k-point     1 :       0.2300    0.2700    0.2500
  band No.  band energies     occupation
    299       2.2899      2.00000
    300       2.3158      2.00000
    301       2.4687      2.00000
    302       2.5029      2.00000
    303       2.5251      2.00000
    304       2.5850      2.00000
    305       4.5792      0.00000
    306       5.6322      0.00000
    307       5.7748      0.00000
    308       5.8776      0.00000
    309       6.3382      0.00000
    310       6.4561      0.00000
```

The mean potential at the atoms differs from the perfect cell's so that −0.072 eV is added to each, and the perfect cell's highest filled level, 2.411 eV, is taken away. The shares are from VASP's projections on the atoms.

| Band | Level (eV) | Filling | Atoms spanned | Largest shares |
|---|---|---|---|---|
| 304 | 0.10 | 1.00 | 4.1 | Ag72 44%, O37 19%, O2 7% |
| 305 | 2.10 | 0.00 | 67.4 | Ag75 3%, Ag73 3%, Ag76 3% |

VASP's potentials at the atoms were these, in eV.

```
       1 -75.1521       2 -75.5451       3 -75.8233       4 -76.2844       5 -75.7621
       6 -76.0044       7 -75.8476       8 -75.8990       9 -76.4277      10 -74.6329
      11 -75.6433      12 -75.7296      13 -76.0156      14 -75.6581      15 -76.0199
      16 -75.8358      17 -75.9269      18 -76.3242      19 -74.6258      20 -75.6899
      21 -75.7443      22 -76.0038      23 -75.7218      24 -76.1944      25 -75.9918
      26 -75.8924      27 -76.3381      28 -74.6481      29 -75.6668      30 -75.7683
      31 -76.0355      32 -75.7709      33 -76.3150      34 -75.9283      35 -75.8439
      36 -76.3656      37 -74.6335      38 -75.6022      39 -76.0915      40 -76.1189
      41 -75.7333      42 -76.0168      43 -75.8769      44 -75.8088      45 -76.5126
      46 -51.5050      47 -40.1552      48 -39.8631      49 -39.8269      50 -39.8964
      51 -39.7320      52 -39.7874      53 -39.9543      54 -39.7417      55 -39.8081
      56 -39.9183      57 -39.8724      58 -39.8559      59 -39.9485      60 -39.6983
      61 -57.4511      62 -57.5748      63 -57.4118      64 -57.6104      65 -57.4601
      66 -57.7525      67 -57.6047      68 -57.7363      69 -57.5605      70 -57.5944
      71 -78.5799      72 -78.4684      73 -78.6558      74 -78.6479      75 -78.7497
      76 -78.5178      77 -78.5833      78 -78.4689      79 -78.7506      80 -78.4881
```

The point-charge model gives +0.192 eV for the images. Beyond 4.95 Å the 38 far atoms' potentials differ from the model's by −0.068 V, with a scatter of 0.029 V. So E_corr = 0.192 − (+1)(−0.068) = +0.260 eV.

E_defect − E_perfect = −857.0843 − (−845.4959) = −11.588 eV.

With the second sampling of k the same atoms gave this.

```
   1 F= -.85705950E+03 E0= -.85705950E+03  d E =-.194613E-29
```

There the difference is −857.0595 − (−845.4644) = −11.595 eV. The error bar is √(0.007² + 0.029² + 0.001²), which is rounded to 0.03 eV.

Against the pure elements, with E_F = 0, E_f = −11.588 + (0.260) + (−8.562) − (−11.084) + (+1)(1.576) = −7.23 ± 0.03 eV. It becomes −7.23 + (−3.47) − (−9.86) = −0.84 eV when O-rich and −7.23 + (−2.64) − (−8.62) = −1.25 eV when O-poor.

##### Charge 0

VASP printed this energy after each step of the relaxation, in eV, and then these last iterations.

```
   1 F= -.85146367E+03 E0= -.85146042E+03  d E =-.649489E-02  mag=     0.6844
   1 F= -.85151732E+03 E0= -.85151543E+03  d E =-.851517E+03  mag=    -0.8617
   2 F= -.85195357E+03 E0= -.85195182E+03  d E =-.851954E+03  mag=    -0.8737
   3 F= -.85195812E+03 E0= -.85195617E+03  d E =-.851958E+03  mag=    -0.8559
   4 F= -.85247408E+03 E0= -.85247211E+03  d E =-.852474E+03  mag=    -0.8527
   5 F= -.85242196E+03 E0= -.85242003E+03  d E =-.852422E+03  mag=    -0.8569
   6 F= -.85251673E+03 E0= -.85251476E+03  d E =-.852517E+03  mag=    -0.8531
   7 F= -.85251007E+03 E0= -.85250811E+03  d E =-.852510E+03  mag=    -0.8537
   8 F= -.85252794E+03 E0= -.85252597E+03  d E =-.852528E+03  mag=    -0.8533
   9 F= -.85252670E+03 E0= -.85252474E+03  d E =-.852527E+03  mag=    -0.8535
  10 F= -.85253201E+03 E0= -.85253004E+03  d E =-.852532E+03  mag=    -0.8533
  11 F= -.85253145E+03 E0= -.85252948E+03  d E =-.852531E+03  mag=    -0.8534
  12 F= -.85253280E+03 E0= -.85253083E+03  d E =-.852533E+03  mag=    -0.8534
   1 F= -.85253240E+03 E0= -.85253043E+03  d E =-.392763E-02  mag=    -0.8538

       N       E                     dE             d eps       ncg     rms          rms(c)
...
DAV:   4    -0.852531423404E+03    0.89786E-02   -0.12245E-01  2336   0.173E+00    0.312E-01
DAV:   5    -0.852533771934E+03   -0.23485E-02   -0.43032E-02  1328   0.621E-01    0.362E-01
DAV:   6    -0.852532741440E+03    0.10305E-02   -0.78998E-03  2056   0.258E-01    0.185E-01
DAV:   7    -0.852532579694E+03    0.16175E-03   -0.13392E-03  1248   0.108E-01    0.127E-01
DAV:   8    -0.852532319044E+03    0.26065E-03   -0.14564E-03  1632   0.181E-01    0.567E-02
DAV:   9    -0.852532395432E+03   -0.76388E-04   -0.12594E-03  1344   0.955E-02
   1 F= -.85253240E+03 E0= -.85253043E+03  d E =-.392763E-02  mag=    -0.8538

  free  energy   TOTEN  =      -852.53239543 eV
  energy  without entropy=     -852.52846780  energy(sigma->0) =     -852.53043162
```

It started from PET-MAD's structure, with the bonds round one or two ions bent to hold the extra charge, slightly shaken. In 14 steps F fell by 1.07 eV, E0 ended at −852.5304 eV, and the largest force ended at 0.060 eV/Å. The cell's moment is −0.85 μB. The relaxation and the second sampling of k took 41 min of wall time on 16 CPU cores.

Its atoms are O 1 to 45, Sc 46, Zn 47 to 60, As 61 to 70 and Ag 71 to 80. These are the relaxed atoms nearest to the defect, and any others that moved far or hold much spin, with the moments that VASP found in their spheres.

| Atom | From the defect (Å) | Offset x, y, z (Å) | Moved (Å) | Moment (μB) |
|---|---|---|---|---|
| Sc46 (the defect's) | 0.00 | 0.00 0.00 0.00 | 0.05 | 0.00 |
| O1 | 1.91 | 1.32 1.08 0.86 | 0.07 | 0.00 |
| O33 | 2.08 | −1.61 1.27 −0.31 | 0.03 | −0.01 |
| O39 | 2.08 | 0.50 0.44 −1.97 | 0.08 | −0.01 |
| O45 | 2.11 | 0.54 −2.01 −0.37 | 0.10 | −0.01 |
| O4 | 2.13 | −1.10 −0.37 1.78 | 0.04 | −0.01 |
| O25 | 2.93 | −2.14 −1.96 −0.42 | 0.17 | −0.01 |
| As66 | 3.18 | −0.82 −2.92 −0.94 | 0.05 | −0.01 |
| Zn57 | 3.25 | −2.63 0.95 1.66 | 0.06 | 0.00 |
| Zn47 | 3.29 | 1.13 3.01 0.72 | 0.05 | −0.01 |
| Ag79 | 3.32 | 2.79 −0.14 −1.80 | 0.08 | −0.01 |
| As68 | 3.43 | −1.63 2.86 −0.96 | 0.04 | −0.01 |
| Ag75 | 3.46 | −2.95 −0.13 −1.81 | 0.05 | −0.01 |
| Zn59 | 3.51 | 1.96 −2.82 0.71 | 0.13 | 0.00 |

VASP's levels round the last filled one were these, in eV.

```
 spin component 1
 k-point     1 :       0.2300    0.2700    0.2500
  band No.  band energies     occupation
    299       2.2955      1.00000
    300       2.3150      1.00000
    301       2.4616      1.00000
    302       2.4931      1.00000
    303       2.5208      1.00000
    304       2.5695      1.00000
    305       4.5733      0.07314
    306       5.6258      0.00000
    307       5.7674      0.00000
    308       5.8714      0.00000
    309       6.3308      0.00000
    310       6.4501      0.00000
 spin component 2
 k-point     1 :       0.2300    0.2700    0.2500
  band No.  band energies     occupation
    300       2.3059      1.00000
    301       2.4507      1.00000
    302       2.4812      1.00000
    303       2.5098      1.00000
    304       2.5587      1.00000
    305       4.5322      0.92686
    306       5.5850      0.00000
    307       5.7297      0.00000
    308       5.8318      0.00000
    309       6.2976      0.00000
    310       6.4127      0.00000
    311       6.5012      0.00000
```

The mean potential at the atoms differs from the perfect cell's so that −0.081 eV is added to each, and the perfect cell's highest filled level, 2.411 eV, is taken away. The shares are from VASP's projections on the atoms.

| Spin | Band | Level (eV) | Filling | Atoms spanned | Largest shares |
|---|---|---|---|---|---|
| up | 304 | 0.08 | 1.00 | 4.3 | Ag72 43%, O37 19%, O2 7% |
| up | 305 | 2.08 | 0.07 | 67.6 | Ag75 3%, Ag73 3%, Ag76 3% |
| down | 305 | 2.04 | 0.93 | 67.5 | Ag75 3%, Ag73 3%, Ag76 3% |
| down | 306 | 3.09 | 0.00 | 56.8 | Ag77 4%, Ag79 4%, Ag75 3% |

The orbital that holds the electron, or part of it, spans 67.5 atoms and lies near the conduction band's edge, so the electron has gone to the band. From this start the defect doesn't localise that carrier, so this isn't counted as a charge state of its own. The carrier is taken as free, which leaves out any weaker binding.

##### Its transition levels

Only charge +1 counts as a state of its own, so no level is found.

#### The Li-on-Zn substitute, on site Zn3

##### Charge +1, with two parallel spins

VASP printed this energy after each step of the relaxation, in eV, and then these last iterations.

```
   1 F= -.84169774E+03 E0= -.84169129E+03  d E =-.128978E-01  mag=     2.0000
   1 F= -.84176659E+03 E0= -.84176179E+03  d E =-.841767E+03  mag=     2.0000
   2 F= -.84179577E+03 E0= -.84179174E+03  d E =-.841796E+03  mag=     2.0000
   3 F= -.84180019E+03 E0= -.84179598E+03  d E =-.841800E+03  mag=     2.0000
   4 F= -.84181114E+03 E0= -.84180710E+03  d E =-.841811E+03  mag=     2.0000
   5 F= -.84181009E+03 E0= -.84180622E+03  d E =-.841810E+03  mag=     2.0000
   6 F= -.84181495E+03 E0= -.84181106E+03  d E =-.841815E+03  mag=     2.0000
   7 F= -.84181562E+03 E0= -.84181164E+03  d E =-.841816E+03  mag=     2.0000
   8 F= -.84181794E+03 E0= -.84181403E+03  d E =-.841818E+03  mag=     2.0000
   9 F= -.84181700E+03 E0= -.84181345E+03  d E =-.841817E+03  mag=     2.0000
  10 F= -.84181951E+03 E0= -.84181604E+03  d E =-.841820E+03  mag=     2.0000
  11 F= -.84182013E+03 E0= -.84181669E+03  d E =-.841820E+03  mag=     2.0000
  12 F= -.84182110E+03 E0= -.84181775E+03  d E =-.841821E+03  mag=     2.0000
  13 F= -.84182109E+03 E0= -.84181802E+03  d E =-.841821E+03  mag=     2.0000
  14 F= -.84182156E+03 E0= -.84181850E+03  d E =-.841822E+03  mag=     2.0000
   1 F= -.84182133E+03 E0= -.84181825E+03  d E =-.616281E-02  mag=     2.0000

       N       E                     dE             d eps       ncg     rms          rms(c)
...
DAV:  10    -0.841819094139E+03    0.65045E-02   -0.13193E-02  1568   0.234E-01    0.132E+00
DAV:  11    -0.841819900360E+03   -0.80622E-03   -0.99049E-03  1528   0.172E-01    0.366E-01
DAV:  12    -0.841821113106E+03   -0.12127E-02   -0.25573E-03  1072   0.117E-01    0.128E-01
DAV:  13    -0.841821378325E+03   -0.26522E-03   -0.51757E-04   720   0.845E-02    0.270E-01
DAV:  14    -0.841821454907E+03   -0.76583E-04   -0.39538E-03   968   0.116E-01    0.406E-01
DAV:  15    -0.841821333407E+03    0.12150E-03   -0.59520E-04   808   0.103E-01
   1 F= -.84182133E+03 E0= -.84181825E+03  d E =-.616281E-02  mag=     2.0000

  free  energy   TOTEN  =      -841.82133341 eV
  energy  without entropy=     -841.81517060  energy(sigma->0) =     -841.81825200
```

It started from the neutral state's atoms. In 16 steps F fell by 0.12 eV, E0 ended at −841.8183 eV, and the largest force ended at 0.052 eV/Å. The cell's moment was held at 2.00 μB. The relaxation and the second sampling of k took 39 min of wall time on 16 CPU cores.

Its atoms are Li 1, O 2 to 46, Zn 47 to 60, As 61 to 70 and Ag 71 to 80. These are the relaxed atoms nearest to the defect, and any others that moved far or hold much spin, with the moments that VASP found in their spheres.

| Atom | From the defect (Å) | Offset x, y, z (Å) | Moved (Å) | Moment (μB) |
|---|---|---|---|---|
| Li1 (the defect's) | 0.00 | 0.00 0.00 0.00 | 0.13 | 0.00 |
| O40 | 1.99 | 0.53 0.54 −1.84 | 0.03 | 0.01 |
| O2 | 2.01 | 1.33 0.98 1.14 | 0.13 | 0.31 |
| O34 | 2.04 | −1.61 1.25 −0.13 | 0.04 | 0.01 |
| O46 | 2.07 | 0.45 −2.00 −0.30 | 0.10 | 0.00 |
| O5 | 2.28 | −1.12 −0.41 1.95 | 0.05 | 0.08 |
| Ag79 | 3.10 | 2.67 −0.13 −1.57 | 0.07 | 0.03 |
| Ag74 | 3.11 | 0.53 0.35 3.04 | 0.94 | 0.36 |
| O26 | 3.13 | −2.31 −2.08 −0.30 | 0.04 | 0.01 |
| As66 | 3.15 | −0.89 −2.91 −0.79 | 0.04 | 0.00 |
| Zn47 | 3.18 | 1.00 2.87 0.94 | 0.18 | 0.00 |
| Zn57 | 3.23 | −2.50 1.01 1.78 | 0.13 | 0.00 |
| Ag75 | 3.25 | −2.85 −0.11 −1.56 | 0.11 | 0.04 |
| As68 | 3.34 | −1.61 2.81 −0.82 | 0.02 | 0.00 |
| Ag80 | 4.69 | 2.57 −2.50 −3.02 | 0.21 | 0.13 |
| Ag76 | 4.99 | −3.12 −2.48 −3.01 | 0.20 | 0.18 |

VASP's levels round the last filled one were these, in eV.

```
 spin component 1
 k-point     1 :       0.2300    0.2700    0.2500
  band No.  band energies     occupation
    295       2.0741      1.00000
    296       2.1126      1.00000
    297       2.1640      1.00000
    298       2.2014      1.00000
    299       2.3413      1.00000
    300       2.3947      1.00000
    301       4.4948      0.00000
    302       5.5045      0.00000
    303       5.7105      0.00000
    304       5.8322      0.00000
    305       6.2615      0.00000
    306       6.4214      0.00000
 spin component 2
 k-point     1 :       0.2300    0.2700    0.2500
  band No.  band energies     occupation
    293       2.0863      1.00000
    294       2.1142      1.00000
    295       2.1302      1.00000
    296       2.4356      0.99999
    297       2.4700      0.96409
    298       2.4761      0.91497
    299       2.5120      0.12095
    300       2.9198      0.00000
    301       4.5266      0.00000
    302       5.5456      0.00000
    303       5.7433      0.00000
    304       5.8553      0.00000
```

The mean potential at the atoms differs from the perfect cell's so that +0.089 eV is added to each, and the perfect cell's highest filled level, 2.411 eV, is taken away. The shares are from VASP's projections on the atoms.

| Spin | Band | Level (eV) | Filling | Atoms spanned | Largest shares |
|---|---|---|---|---|---|
| up | 300 | 0.07 | 1.00 | 3.9 | Ag72 44%, O38 24%, O3 6% |
| up | 301 | 2.17 | 0.00 | 67.5 | Ag71 4%, Ag72 3%, Ag75 3% |
| down | 296 | 0.11 | 1.00 | 6.3 | Ag72 34%, O38 17%, Ag78 8% |
| down | 297 | 0.15 | 0.96 | 13.5 | Ag78 15%, Ag76 13%, Ag80 9% |
| down | 298 | 0.15 | 0.92 | 10.6 | Ag78 20%, Ag80 17%, O20 10% |
| down | 299 | 0.19 | 0.12 | 10.3 | Ag76 23%, Ag80 15%, O11 8% |
| down | 300 | 0.60 | 0.00 | 3.7 | Ag74 43%, O2 27%, O5 7% |

The orbital that holds the hole, or part of it, spans 10.3 atoms and lies near the valence band's edge, so the hole has gone to the band. From this start the defect doesn't localise that carrier, so this isn't counted as a charge state of its own. The carrier is taken as free, which leaves out any weaker binding.

##### Charge +1, another start

VASP printed this energy after each step of the relaxation, in eV, and then these last iterations.

```
   1 F= -.84146859E+03 E0= -.84145998E+03  d E =-.172242E-01
   1 F= -.84150626E+03 E0= -.84149687E+03  d E =-.841506E+03
   2 F= -.84153222E+03 E0= -.84152221E+03  d E =-.841532E+03
   3 F= -.84153208E+03 E0= -.84152167E+03  d E =-.841532E+03
   4 F= -.84154120E+03 E0= -.84153062E+03  d E =-.841541E+03
   5 F= -.84154093E+03 E0= -.84153099E+03  d E =-.841541E+03
   6 F= -.84154359E+03 E0= -.84153388E+03  d E =-.841544E+03
   7 F= -.84154140E+03 E0= -.84153266E+03  d E =-.841541E+03
   8 F= -.84153206E+03 E0= -.84152330E+03  d E =-.841532E+03
   9 F= -.84154253E+03 E0= -.84153310E+03  d E =-.841543E+03
  10 F= -.84153810E+03 E0= -.84152831E+03  d E =-.841538E+03
  11 F= -.84154670E+03 E0= -.84153718E+03  d E =-.841547E+03
  12 F= -.84154542E+03 E0= -.84153585E+03  d E =-.841545E+03
   1 F= -.84154712E+03 E0= -.84153702E+03  d E =-.201986E-01

       N       E                     dE             d eps       ncg     rms          rms(c)
...
DAV:   9    -0.841547647666E+03    0.95564E-03   -0.78808E-02   640   0.861E-01    0.735E-01
DAV:  10    -0.841552448714E+03   -0.48010E-02   -0.83803E-02   896   0.627E-01    0.128E+00
DAV:  11    -0.841550667780E+03    0.17809E-02   -0.18135E-02   768   0.340E-01    0.158E+00
DAV:  12    -0.841546877555E+03    0.37902E-02   -0.25015E-02   872   0.267E-01    0.881E-01
DAV:  13    -0.841547156777E+03   -0.27922E-03   -0.62018E-03   664   0.181E-01    0.453E-01
DAV:  14    -0.841547122149E+03    0.34628E-04   -0.79172E-04   424   0.956E-02
   1 F= -.84154712E+03 E0= -.84153702E+03  d E =-.201986E-01

  free  energy   TOTEN  =      -841.54712215 eV
  energy  without entropy=     -841.52692356  energy(sigma->0) =     -841.53702285
```

It started from the neutral state's atoms. In 14 steps F fell by 0.08 eV, E0 ended at −841.5370 eV, and the largest force ended at 0.121 eV/Å. Its electrons are even in number, and this run had no unpaired spins. The relaxation and the second sampling of k took 63 min of wall time on 16 CPU cores.

Its atoms are Li 1, O 2 to 46, Zn 47 to 60, As 61 to 70 and Ag 71 to 80. These are the relaxed atoms nearest to the defect, and any others that moved far.

| Atom | From the defect (Å) | Offset x, y, z (Å) | Moved (Å) |
|---|---|---|---|
| Li1 (the defect's) | 0.00 | 0.00 0.00 0.00 | 0.15 |
| O40 | 1.98 | 0.53 0.55 −1.83 | 0.07 |
| O2 | 2.00 | 1.31 0.96 1.18 | 0.14 |
| O34 | 2.03 | −1.61 1.23 −0.13 | 0.04 |
| O46 | 2.07 | 0.43 −2.01 −0.28 | 0.09 |
| O5 | 2.30 | −1.12 −0.44 1.96 | 0.06 |
| Ag79 | 3.08 | 2.65 −0.20 −1.57 | 0.07 |
| Ag74 | 3.12 | 0.52 0.29 3.06 | 0.98 |
| O26 | 3.15 | −2.33 −2.10 −0.27 | 0.05 |
| Zn47 | 3.16 | 0.97 2.85 0.96 | 0.18 |
| As66 | 3.16 | −0.92 −2.92 −0.77 | 0.04 |
| Zn57 | 3.24 | −2.51 0.98 1.79 | 0.13 |
| Ag75 | 3.26 | −2.87 −0.14 −1.55 | 0.11 |
| As68 | 3.33 | −1.64 2.79 −0.79 | 0.01 |

VASP's levels round the last filled one were these, in eV.

```
 k-point     1 :       0.2300    0.2700    0.2500
  band No.  band energies     occupation
    294       2.0523      2.00000
    295       2.0958      2.00000
    296       2.3043      2.00000
    297       2.3499      1.99979
    298       2.3729      1.96231
    299       2.3935      1.46794
    300       2.4104      0.56997
    301       4.5025      0.00000
    302       5.5071      0.00000
    303       5.7283      0.00000
    304       5.8424      0.00000
    305       6.2760      0.00000
```

The mean potential at the atoms differs from the perfect cell's so that +0.092 eV is added to each, and the perfect cell's highest filled level, 2.411 eV, is taken away. The shares are from VASP's projections on the atoms.

| Band | Level (eV) | Filling | Atoms spanned | Largest shares |
|---|---|---|---|---|
| 299 | 0.08 | 0.73 | 14.9 | Ag76 15%, Ag80 11%, Ag78 11% |
| 300 | 0.09 | 0.28 | 8.8 | Ag74 27%, O2 15%, Ag72 7% |

The orbital that holds the hole, or part of it, spans 14.9 atoms and lies near the valence band's edge, so the hole has gone to the band. From this start the defect doesn't localise that carrier, so this isn't counted as a charge state of its own. The carrier is taken as free, which leaves out any weaker binding.

##### Charge 0

VASP printed this energy after each step of the relaxation, in eV, and then these last iterations.

```
   1 F= -.83870976E+03 E0= -.83870595E+03  d E =-.763234E-02  mag=     0.9771
   1 F= -.83862487E+03 E0= -.83862286E+03  d E =-.403644E-02  mag=     1.0000
   1 F= -.83907741E+03 E0= -.83907419E+03  d E =-.643381E-02  mag=     0.9833
   1 F= -.83911045E+03 E0= -.83911043E+03  d E =-.433831E-04  mag=     0.9973
   1 F= -.83921040E+03 E0= -.83921040E+03  d E =-.440345E-05  mag=     0.9900
   1 F= -.83920770E+03 E0= -.83920770E+03  d E =-.217731E-05  mag=     1.0004
   1 F= -.83924164E+03 E0= -.83924164E+03  d E =-.154676E-10  mag=     1.0001
   1 F= -.83924284E+03 E0= -.83924284E+03  d E =-.121778E-10  mag=     1.0000
   1 F= -.83925784E+03 E0= -.83925784E+03  d E =-.302953E-11  mag=     1.0001
   1 F= -.83926872E+03 E0= -.83926872E+03  d E =-.176334E-15  mag=     0.9999
   1 F= -.83929746E+03 E0= -.83929746E+03  d E =-.157978E-12  mag=     1.0005
   1 F= -.83929775E+03 E0= -.83929775E+03  d E =-.516944E-17  mag=     1.0000
   1 F= -.83931999E+03 E0= -.83931999E+03  d E =-.114271E-27  mag=     1.0000
   1 F= -.83931688E+03 E0= -.83931688E+03  d E =-.993144E-13  mag=     1.0004
   1 F= -.83933295E+03 E0= -.83933295E+03  d E =-.577770E-12  mag=     1.0000
   1 F= -.83932630E+03 E0= -.83932630E+03  d E =-.221471E-12  mag=     1.0000
   1 F= -.83934287E+03 E0= -.83934287E+03  d E =-.336920E-33  mag=     1.0002
   1 F= -.83933948E+03 E0= -.83933948E+03  d E =-.303511E-13  mag=     1.0008
   1 F= -.83934578E+03 E0= -.83934578E+03  d E =-.190151E-11  mag=     1.0000

       N       E                     dE             d eps       ncg     rms          rms(c)
...
DAV:   5    -0.839349419228E+03   -0.46346E-02   -0.95989E-02  1312   0.862E-01    0.550E-01
DAV:   6    -0.839345962499E+03    0.34567E-02   -0.31864E-02  1952   0.102E+00    0.175E-01
DAV:   7    -0.839345876690E+03    0.85809E-04   -0.79840E-03  1488   0.305E-01    0.108E-01
DAV:   8    -0.839345710357E+03    0.16633E-03   -0.13338E-03  1400   0.246E-01    0.715E-02
DAV:   9    -0.839345778895E+03   -0.68538E-04   -0.27359E-03  1712   0.177E-01    0.795E-02
DAV:  10    -0.839345775028E+03    0.38670E-05   -0.77479E-04  1032   0.883E-02
   1 F= -.83934578E+03 E0= -.83934578E+03  d E =-.190151E-11  mag=     1.0000

  free  energy   TOTEN  =      -839.34577503 eV
  energy  without entropy=     -839.34577503  energy(sigma->0) =     -839.34577503
```

It has 1 hole more than the nominal charges would give. It started from PET-MAD's structure, with the bonds round one or two ions bent to hold the extra charge, slightly shaken. In 19 steps F fell by 0.64 eV, E0 ended at −839.3458 eV, and the largest force ended at 0.060 eV/Å. The cell's moment is 1.00 μB. The relaxation and the second sampling of k took 123 min of wall time on 16 CPU cores.

Its atoms are Li 1, O 2 to 46, Zn 47 to 60, As 61 to 70 and Ag 71 to 80. These are the relaxed atoms nearest to the defect, and any others that moved far or hold much spin, with the moments that VASP found in their spheres.

| Atom | From the defect (Å) | Offset x, y, z (Å) | Moved (Å) | Moment (μB) |
|---|---|---|---|---|
| Li1 (the defect's) | 0.00 | 0.00 0.00 0.00 | 0.15 | 0.00 |
| O40 | 1.99 | 0.55 0.54 −1.84 | 0.06 | 0.00 |
| O2 | 2.00 | 1.32 0.96 1.16 | 0.13 | 0.31 |
| O34 | 2.02 | −1.59 1.23 −0.14 | 0.04 | 0.00 |
| O46 | 2.06 | 0.48 −1.99 −0.25 | 0.06 | 0.00 |
| O5 | 2.29 | −1.13 −0.42 1.95 | 0.03 | 0.08 |
| O26 | 3.11 | −2.28 −2.10 −0.30 | 0.01 | 0.00 |
| Ag74 | 3.12 | 0.50 0.35 3.06 | 0.91 | 0.36 |
| Ag79 | 3.12 | 2.67 −0.23 −1.59 | 0.08 | 0.01 |
| As66 | 3.13 | −0.85 −2.91 −0.78 | 0.01 | 0.00 |
| Zn47 | 3.17 | 0.99 2.86 0.95 | 0.18 | 0.00 |
| Zn57 | 3.25 | −2.54 0.98 1.77 | 0.10 | 0.00 |
| Ag75 | 3.29 | −2.88 −0.14 −1.58 | 0.07 | 0.00 |
| As68 | 3.33 | −1.63 2.79 −0.80 | 0.01 | 0.00 |

VASP's levels round the last filled one were these, in eV.

```
 spin component 1
 k-point     1 :       0.2300    0.2700    0.2500
  band No.  band energies     occupation
    295       2.1393      1.00000
    296       2.1635      1.00000
    297       2.3618      1.00000
    298       2.3905      1.00000
    299       2.4108      1.00000
    300       2.4290      1.00000
    301       4.4862      0.00000
    302       5.4966      0.00000
    303       5.7011      0.00000
    304       5.8214      0.00000
    305       6.2659      0.00000
    306       6.3935      0.00000
 spin component 2
 k-point     1 :       0.2300    0.2700    0.2500
  band No.  band energies     occupation
    294       2.1434      1.00000
    295       2.1683      1.00000
    296       2.3639      1.00000
    297       2.3929      1.00000
    298       2.4124      1.00000
    299       2.4303      1.00000
    300       2.8596      0.00000
    301       4.5044      0.00000
    302       5.5250      0.00000
    303       5.7101      0.00000
    304       5.8324      0.00000
    305       6.2920      0.00000
```

The mean potential at the atoms differs from the perfect cell's so that +0.057 eV is added to each, and the perfect cell's highest filled level, 2.411 eV, is taken away. The shares are from VASP's projections on the atoms.

| Spin | Band | Level (eV) | Filling | Atoms spanned | Largest shares |
|---|---|---|---|---|---|
| up | 300 | 0.07 | 1.00 | 8.2 | Ag76 27%, Ag80 15%, O29 9% |
| up | 301 | 2.13 | 0.00 | 66.8 | Ag71 4%, Ag72 3%, Ag78 3% |
| down | 299 | 0.08 | 1.00 | 8.3 | Ag76 26%, Ag80 16%, O29 9% |
| down | 300 | 0.51 | 0.00 | 3.8 | Ag74 43%, O2 27%, O5 8% |

E_defect − E_perfect = −839.3458 − (−845.4959) = 6.150 eV.

With the second sampling of k the same atoms gave this.

```
   1 F= -.83931410E+03 E0= -.83931410E+03  d E =-.309558E-24  mag=     1.0001
```

There the difference is −839.3141 − (−845.4644) = 6.150 eV. The error bar is √(0.000² + 0.002²), which is rounded to 0.01 eV.

Against the pure elements, with E_F = 0, E_f = 6.150 + (−8.562) − (−2.315) = −0.10 ± 0.01 eV. It becomes −0.10 + (−3.47) − (−3.27) = −0.29 eV when O-rich and −0.10 + (−2.64) − (−2.67) = −0.07 eV when O-poor.

##### Charge −1

VASP printed this energy after each step of the relaxation, in eV, and then these last iterations.

```
   1 F= -.83613393E+03 E0= -.83613393E+03  d E =-.182823E-25
   1 F= -.83533812E+03 E0= -.83533812E+03  d E =-.835338E+03
   2 F= -.83645274E+03 E0= -.83645274E+03  d E =-.836453E+03
   3 F= -.83648545E+03 E0= -.83648545E+03  d E =-.836485E+03
   4 F= -.83657719E+03 E0= -.83657719E+03  d E =-.836577E+03
   5 F= -.83657046E+03 E0= -.83657046E+03  d E =-.836570E+03
   6 F= -.83659925E+03 E0= -.83659925E+03  d E =-.836599E+03
   7 F= -.83659707E+03 E0= -.83659707E+03  d E =-.836597E+03
   8 F= -.83660450E+03 E0= -.83660450E+03  d E =-.836605E+03
   9 F= -.83660433E+03 E0= -.83660433E+03  d E =-.836604E+03
  10 F= -.83660578E+03 E0= -.83660578E+03  d E =-.836606E+03
   1 F= -.83660489E+03 E0= -.83660489E+03  d E =-.276258E-20
   1 F= -.83660609E+03 E0= -.83660609E+03  d E =-.851623E-19

       N       E                     dE             d eps       ncg     rms          rms(c)
...
DAV:   3    -0.836608536601E+03    0.11862E-01   -0.15587E-02   696   0.495E-01    0.345E-01
DAV:   4    -0.836606098933E+03    0.24377E-02   -0.42946E-02   888   0.742E-01    0.198E-01
DAV:   5    -0.836606738423E+03   -0.63949E-03   -0.15068E-02   656   0.347E-01    0.238E-01
DAV:   6    -0.836606133146E+03    0.60528E-03   -0.51012E-03   912   0.421E-01    0.837E-02
DAV:   7    -0.836606081656E+03    0.51490E-04   -0.18309E-03   656   0.127E-01    0.491E-02
DAV:   8    -0.836606088189E+03   -0.65331E-05   -0.36509E-04   368   0.949E-02
   1 F= -.83660609E+03 E0= -.83660609E+03  d E =-.851623E-19

  free  energy   TOTEN  =      -836.60608819 eV
  energy  without entropy=     -836.60608819  energy(sigma->0) =     -836.60608819
```

At this charge every ion could keep its nominal one. It started from the perfect crystal's positions, slightly shaken. In 13 steps F fell by 0.47 eV, E0 ended at −836.6061 eV, and the largest force ended at 0.026 eV/Å. Its electrons are even in number, and this run had no unpaired spins. The relaxation and the second sampling of k took 31 min of wall time on 16 CPU cores.

Its atoms are Li 1, O 2 to 46, Zn 47 to 60, As 61 to 70 and Ag 71 to 80. These are the relaxed atoms nearest to the defect, and any others that moved far.

| Atom | From the defect (Å) | Offset x, y, z (Å) | Moved (Å) |
|---|---|---|---|
| Li1 (the defect's) | 0.00 | 0.00 0.00 0.00 | 0.05 |
| O2 | 1.89 | 1.35 0.98 0.90 | 0.11 |
| O34 | 2.06 | −1.64 1.22 −0.27 | 0.04 |
| O40 | 2.07 | 0.46 0.51 −1.96 | 0.07 |
| O46 | 2.10 | 0.49 −2.01 −0.39 | 0.07 |
| O5 | 2.16 | −1.12 −0.43 1.79 | 0.04 |
| Ag79 | 3.05 | 2.60 −0.14 −1.59 | 0.19 |
| Zn47 | 3.11 | 1.11 2.83 0.67 | 0.12 |
| O26 | 3.16 | −2.28 −2.14 −0.46 | 0.05 |
| Zn57 | 3.16 | −2.57 0.89 1.62 | 0.03 |
| As66 | 3.18 | −0.83 −2.93 −0.92 | 0.02 |
| Ag74 | 3.25 | 0.22 1.04 3.07 | 0.18 |
| Ag75 | 3.34 | −2.85 −0.18 −1.73 | 0.06 |
| As68 | 3.35 | −1.64 2.78 −0.92 | 0.03 |

VASP's levels round the last filled one were these, in eV.

```
 k-point     1 :       0.2300    0.2700    0.2500
  band No.  band energies     occupation
    295       2.1289      2.00000
    296       2.2525      2.00000
    297       2.3251      2.00000
    298       2.3394      2.00000
    299       2.3688      2.00000
    300       2.6912      2.00000
    301       4.4675      0.00000
    302       5.5198      0.00000
    303       5.6649      0.00000
    304       5.7824      0.00000
    305       6.2967      0.00000
    306       6.3644      0.00000
```

The mean potential at the atoms differs from the perfect cell's so that +0.025 eV is added to each, and the perfect cell's highest filled level, 2.411 eV, is taken away. The shares are from VASP's projections on the atoms.

| Band | Level (eV) | Filling | Atoms spanned | Largest shares |
|---|---|---|---|---|
| 300 | 0.30 | 1.00 | 3.8 | Ag74 37%, O2 35%, Ag79 8% |
| 301 | 2.08 | 0.00 | 66.6 | Ag71 3%, Ag72 3%, Ag77 3% |

VASP's potentials at the atoms were these, in eV.

```
       1 -26.0091       2 -74.1486       3 -75.7870       4 -75.9011       5 -75.8644
       6 -75.7906       7 -76.2198       8 -76.0619       9 -75.9828      10 -76.4418
      11 -74.8340      12 -75.7429      13 -75.9633      14 -76.2250      15 -75.9151
      16 -76.2731      17 -76.0704      18 -75.9674      19 -76.5474      20 -74.8005
      21 -75.6501      22 -75.9757      23 -76.2134      24 -75.8615      25 -76.0856
      26 -75.9063      27 -75.9787      28 -76.5678      29 -74.8282      30 -75.6514
      31 -75.9499      32 -76.2009      33 -75.8461      34 -75.7900      35 -75.9852
      36 -75.9815      37 -76.5289      38 -74.8269      39 -75.7063      40 -75.5063
      41 -76.1375      42 -75.8223      43 -76.2543      44 -76.0155      45 -76.0611
      46 -75.9614      47 -40.0120      48 -39.8469      49 -40.0677      50 -40.1629
      51 -39.9644      52 -40.0996      53 -40.1472      54 -39.9285      55 -40.1215
      56 -40.1870      57 -39.8349      58 -40.0693      59 -40.0771      60 -39.9913
      61 -57.6561      62 -57.8486      63 -57.7082      64 -57.8416      65 -57.6672
      66 -57.6131      67 -57.5108      68 -57.6571      69 -57.5550      70 -57.8182
      71 -78.9163      72 -78.7441      73 -78.8272      74 -78.6373      75 -78.7947
      76 -78.7175      77 -78.8727      78 -78.7042      79 -78.7352      80 -78.6973
```

The point-charge model gives +0.192 eV for the images. Beyond 4.95 Å the 38 far atoms' potentials differ from the model's by +0.024 V, with a scatter of 0.027 V. So E_corr = 0.192 − (−1)(0.024) = +0.216 eV.

E_defect − E_perfect = −836.6061 − (−845.4959) = 8.890 eV.

With the second sampling of k the same atoms gave this.

```
   1 F= -.83657685E+03 E0= -.83657685E+03  d E =-.774868E-24
```

There the difference is −836.5769 − (−845.4644) = 8.888 eV. The error bar is √(0.002² + 0.027² + 0.001²), which is rounded to 0.03 eV.

Against the pure elements, with E_F = 0, E_f = 8.890 + (0.216) + (−8.562) − (−2.315) + (−1)(1.576) = 1.28 ± 0.03 eV. It becomes 1.28 + (−3.47) − (−3.27) = 1.09 eV when O-rich and 1.28 + (−2.64) − (−2.67) = 1.31 eV when O-poor.

##### Its transition levels

Its lowest states cross where E_F = (1.28 − (−0.10))/1 = 1.38 eV, from 0 to −1.

#### The Sr-on-Ag substitute, on site Ag2

##### Charge +1

VASP printed this energy after each step of the relaxation, in eV, and then these last iterations.

```
   1 F= -.84816894E+03 E0= -.84816894E+03  d E =-.649606E-15
   1 F= -.84872397E+03 E0= -.84872397E+03  d E =-.848724E+03
   2 F= -.84887684E+03 E0= -.84887684E+03  d E =-.848877E+03
   3 F= -.84895532E+03 E0= -.84895532E+03  d E =-.848955E+03
   4 F= -.84900129E+03 E0= -.84900129E+03  d E =-.849001E+03
   5 F= -.84903266E+03 E0= -.84903266E+03  d E =-.849033E+03
   6 F= -.84906268E+03 E0= -.84906268E+03  d E =-.849063E+03
   7 F= -.84907613E+03 E0= -.84907613E+03  d E =-.849076E+03
   8 F= -.84909084E+03 E0= -.84909084E+03  d E =-.849091E+03
   9 F= -.84909532E+03 E0= -.84909532E+03  d E =-.849095E+03
  10 F= -.84910109E+03 E0= -.84910109E+03  d E =-.849101E+03
  11 F= -.84910170E+03 E0= -.84910170E+03  d E =-.849102E+03
  12 F= -.84910355E+03 E0= -.84910355E+03  d E =-.849104E+03
  13 F= -.84910357E+03 E0= -.84910357E+03  d E =-.849104E+03
  14 F= -.84910423E+03 E0= -.84910423E+03  d E =-.849104E+03
   1 F= -.84910368E+03 E0= -.84910368E+03  d E =-.136902E-49

       N       E                     dE             d eps       ncg     rms          rms(c)
...
DAV:   3    -0.849105322087E+03    0.18051E-01   -0.26926E-02   680   0.631E-01    0.355E-01
DAV:   4    -0.849104197826E+03    0.11243E-02   -0.54463E-02   896   0.803E-01    0.248E-01
DAV:   5    -0.849104455014E+03   -0.25719E-03   -0.13030E-02   656   0.321E-01    0.264E-01
DAV:   6    -0.849103775404E+03    0.67961E-03   -0.69137E-03   960   0.331E-01    0.101E-01
DAV:   7    -0.849103649538E+03    0.12587E-03   -0.17019E-03   656   0.119E-01    0.585E-02
DAV:   8    -0.849103680091E+03   -0.30553E-04   -0.35069E-04   384   0.137E-01
   1 F= -.84910368E+03 E0= -.84910368E+03  d E =-.136902E-49

  free  energy   TOTEN  =      -849.10368009 eV
  energy  without entropy=     -849.10368009  energy(sigma->0) =     -849.10368009
```

At this charge every ion could keep its nominal one. It started from the perfect crystal's positions, slightly shaken. In 16 steps F fell by 0.93 eV, E0 ended at −849.1037 eV, and the largest force ended at 0.069 eV/Å. Its electrons are even in number, and this run had no unpaired spins. The relaxation and the second sampling of k took 16 min of wall time on 16 CPU cores.

Its atoms are O 1 to 45, Zn 46 to 60, As 61 to 70, Sr 71 and Ag 72 to 80. These are the relaxed atoms nearest to the defect, and any others that moved far.

| Atom | From the defect (Å) | Offset x, y, z (Å) | Moved (Å) |
|---|---|---|---|
| Sr71 (the defect's) | 0.00 | 0.00 0.00 0.00 | 0.28 |
| O32 | 2.47 | −1.46 1.40 −1.43 | 0.16 |
| O38 | 2.52 | 2.45 −0.49 0.28 | 0.12 |
| O31 | 2.52 | −1.05 −1.59 −1.66 | 0.05 |
| O43 | 2.59 | 1.04 0.46 2.33 | 0.11 |
| O28 | 2.59 | 1.26 −0.06 −2.27 | 0.22 |
| O30 | 2.77 | −0.90 −2.48 0.85 | 0.18 |
| O20 | 2.93 | −2.90 −0.32 0.24 | 0.26 |
| O35 | 3.05 | 1.65 2.44 −0.80 | 0.14 |
| O45 | 3.16 | −1.79 0.62 2.53 | 0.06 |
| As70 | 3.19 | 2.50 −0.34 1.95 | 0.03 |
| Zn50 | 3.20 | −2.55 −0.32 −1.90 | 0.17 |
| Ag80 | 3.28 | 0.30 3.09 1.06 | 0.66 |
| As65 | 3.37 | −1.46 −2.96 −0.69 | 0.03 |

VASP's levels round the last filled one were these, in eV.

```
 k-point     1 :       0.2300    0.2700    0.2500
  band No.  band energies     occupation
    299       2.1893      2.00000
    300       2.2135      2.00000
    301       2.3060      2.00000
    302       2.3794      2.00000
    303       2.4606      2.00000
    304       2.4873      2.00000
    305       4.5217      0.00000
    306       5.5667      0.00000
    307       5.6753      0.00000
    308       5.8754      0.00000
    309       6.2885      0.00000
    310       6.3958      0.00000
```

The mean potential at the atoms differs from the perfect cell's so that −0.004 eV is added to each, and the perfect cell's highest filled level, 2.411 eV, is taken away. The shares are from VASP's projections on the atoms.

| Band | Level (eV) | Filling | Atoms spanned | Largest shares |
|---|---|---|---|---|
| 304 | 0.07 | 1.00 | 4.8 | Ag79 40%, O19 20%, O29 6% |
| 305 | 2.11 | 0.00 | 66.9 | Ag77 3%, Ag73 3%, Ag74 3% |

VASP's potentials at the atoms were these, in eV.

```
       1 -74.7516       2 -75.7119       3 -75.8476       4 -76.1199       5 -75.7794
       6 -76.1422       7 -75.9745       8 -75.9881       9 -76.4304      10 -74.9248
      11 -75.6594      12 -75.8618      13 -76.0933      14 -75.7287      15 -76.1995
      16 -75.9064      17 -75.9877      18 -76.4633      19 -74.7002      20 -75.6211
      21 -75.9241      22 -76.1275      23 -75.7879      24 -76.1991      25 -76.0972
      26 -75.8971      27 -76.5154      28 -74.8216      29 -75.6031      30 -75.9693
      31 -76.0620      32 -75.7761      33 -76.1559      34 -76.0386      35 -76.0668
      36 -76.5147      37 -74.7304      38 -75.5010      39 -75.9731      40 -76.1215
      41 -75.7517      42 -76.1165      43 -75.8355      44 -75.9610      45 -76.4435
      46 -40.0505      47 -39.8075      48 -39.9335      49 -39.9829      50 -40.0185
      51 -39.8673      52 -40.0167      53 -39.7848      54 -39.9937      55 -40.1856
      56 -39.8266      57 -40.0249      58 -40.0311      59 -39.7652      60 -39.9503
      61 -57.5611      62 -57.7290      63 -57.5466      64 -57.7159      65 -57.6092
      66 -57.7384      67 -57.5899      68 -57.6877      69 -57.5156      70 -57.6568
      71 -40.8144      72 -78.7125      73 -78.7121      74 -78.7318      75 -78.5846
      76 -78.6912      77 -78.6366      78 -78.7766      79 -78.5000      80 -79.1186
```

The point-charge model gives +0.192 eV for the images. Beyond 4.95 Å the 41 far atoms' potentials differ from the model's by +0.043 V, with a scatter of 0.059 V. So E_corr = 0.192 − (+1)(0.043) = +0.149 eV.

E_defect − E_perfect = −849.1037 − (−845.4959) = −3.608 eV.

With the second sampling of k the same atoms gave this.

```
   1 F= -.84907062E+03 E0= -.84907062E+03  d E =-.210852E-18
```

There the difference is −849.0706 − (−845.4644) = −3.606 eV. The error bar is √(0.002² + 0.059² + 0.001²), which is rounded to 0.06 eV.

Against the pure elements, with E_F = 0, E_f = −3.608 + (0.149) + (−21.035) − (−14.833) + (+1)(1.576) = −8.09 ± 0.06 eV. It becomes −8.09 + (−0.38) − (−6.70) = −1.76 eV when O-rich and −8.09 + (0.04) − (−5.37) = −2.68 eV when O-poor.

##### Charge 0

VASP printed this energy after each step of the relaxation, in eV, and then these last iterations.

```
   1 F= -.84388455E+03 E0= -.84388142E+03  d E =-.626047E-02  mag=     0.6886
   1 F= -.84344859E+03 E0= -.84344697E+03  d E =-.843449E+03  mag=     0.8860
   2 F= -.84443017E+03 E0= -.84442830E+03  d E =-.844430E+03  mag=     0.8626
   3 F= -.84432674E+03 E0= -.84432496E+03  d E =-.844327E+03  mag=     0.8717
   4 F= -.84451761E+03 E0= -.84451580E+03  d E =-.844518E+03  mag=     0.8684
   5 F= -.84451121E+03 E0= -.84450943E+03  d E =-.844511E+03  mag=     0.8713
   6 F= -.84458085E+03 E0= -.84457904E+03  d E =-.844581E+03  mag=     0.8681
   7 F= -.84457511E+03 E0= -.84457329E+03  d E =-.844575E+03  mag=     0.8675
   8 F= -.84460538E+03 E0= -.84460358E+03  d E =-.844605E+03  mag=     0.8695
   9 F= -.84460262E+03 E0= -.84460083E+03  d E =-.844603E+03  mag=     0.8698
  10 F= -.84461070E+03 E0= -.84460890E+03  d E =-.844611E+03  mag=     0.8697
  11 F= -.84460965E+03 E0= -.84460786E+03  d E =-.844610E+03  mag=     0.8703
  12 F= -.84461227E+03 E0= -.84461048E+03  d E =-.844612E+03  mag=     0.8703
  13 F= -.84461217E+03 E0= -.84461038E+03  d E =-.844612E+03  mag=     0.8703
  14 F= -.84461309E+03 E0= -.84461130E+03  d E =-.844613E+03  mag=     0.8704
   1 F= -.84461256E+03 E0= -.84461077E+03  d E =-.358034E-02  mag=     0.8702

       N       E                     dE             d eps       ncg     rms          rms(c)
...
DAV:   3    -0.844614875239E+03    0.26152E-01   -0.46604E-02  1416   0.847E-01    0.448E-01
DAV:   4    -0.844613153156E+03    0.17221E-02   -0.77905E-02  1840   0.978E-01    0.286E-01
DAV:   5    -0.844613457151E+03   -0.30399E-03   -0.18165E-02  1376   0.398E-01    0.300E-01
DAV:   6    -0.844612599638E+03    0.85751E-03   -0.11889E-02  1920   0.372E-01    0.114E-01
DAV:   7    -0.844612530611E+03    0.69027E-04   -0.20015E-03  1344   0.144E-01    0.719E-02
DAV:   8    -0.844612557251E+03   -0.26640E-04   -0.19184E-04   736   0.141E-01
   1 F= -.84461256E+03 E0= -.84461077E+03  d E =-.358034E-02  mag=     0.8702

  free  energy   TOTEN  =      -844.61255725 eV
  energy  without entropy=     -844.60897691  energy(sigma->0) =     -844.61076708
```

It started from PET-MAD's structure, with the bonds round one or two ions bent to hold the extra charge, slightly shaken. In 16 steps F fell by 0.73 eV, E0 ended at −844.6108 eV, and the largest force ended at 0.060 eV/Å. The cell's moment is 0.87 μB. The relaxation and the second sampling of k took 23 min of wall time on 16 CPU cores.

Its atoms are O 1 to 45, Zn 46 to 60, As 61 to 70, Sr 71 and Ag 72 to 80. These are the relaxed atoms nearest to the defect, and any others that moved far or hold much spin, with the moments that VASP found in their spheres.

| Atom | From the defect (Å) | Offset x, y, z (Å) | Moved (Å) | Moment (μB) |
|---|---|---|---|---|
| Sr71 (the defect's) | 0.00 | 0.00 0.00 0.00 | 0.29 | 0.00 |
| O32 | 2.47 | −1.45 1.40 −1.44 | 0.17 | 0.01 |
| O38 | 2.51 | 2.45 −0.50 0.28 | 0.13 | 0.00 |
| O31 | 2.52 | −1.04 −1.59 −1.66 | 0.05 | 0.01 |
| O43 | 2.58 | 1.04 0.46 2.32 | 0.11 | 0.01 |
| O28 | 2.59 | 1.26 −0.07 −2.27 | 0.23 | 0.01 |
| O30 | 2.76 | −0.87 −2.47 0.85 | 0.20 | 0.01 |
| O20 | 2.88 | −2.85 −0.33 0.23 | 0.31 | 0.01 |
| O35 | 3.04 | 1.64 2.43 −0.80 | 0.15 | 0.01 |
| O45 | 3.16 | −1.78 0.61 2.54 | 0.07 | 0.01 |
| As70 | 3.19 | 2.50 −0.35 1.95 | 0.04 | 0.00 |
| Zn50 | 3.20 | −2.55 −0.33 −1.90 | 0.17 | 0.00 |
| Ag80 | 3.27 | 0.31 3.07 1.06 | 0.66 | 0.01 |
| As65 | 3.36 | −1.45 −2.95 −0.69 | 0.04 | 0.01 |

VASP's levels round the last filled one were these, in eV.

```
 spin component 1
 k-point     1 :       0.2300    0.2700    0.2500
  band No.  band energies     occupation
    300       2.2175      1.00000
    301       2.2758      1.00000
    302       2.3582      1.00000
    303       2.4510      1.00000
    304       2.4773      1.00000
    305       4.4733      0.93514
    306       5.5189      0.00000
    307       5.6292      0.00000
    308       5.8279      0.00000
    309       6.2453      0.00000
    310       6.3496      0.00000
    311       6.5239      0.00000
 spin component 2
 k-point     1 :       0.2300    0.2700    0.2500
  band No.  band energies     occupation
    299       2.1931      1.00000
    300       2.2265      1.00000
    301       2.2881      1.00000
    302       2.3705      1.00000
    303       2.4633      1.00000
    304       2.4890      1.00000
    305       4.5162      0.06486
    306       5.5625      0.00000
    307       5.6689      0.00000
    308       5.8671      0.00000
    309       6.2819      0.00000
    310       6.3907      0.00000
```

The mean potential at the atoms differs from the perfect cell's so that −0.014 eV is added to each, and the perfect cell's highest filled level, 2.411 eV, is taken away. The shares are from VASP's projections on the atoms.

| Spin | Band | Level (eV) | Filling | Atoms spanned | Largest shares |
|---|---|---|---|---|---|
| up | 305 | 2.05 | 0.94 | 66.7 | Ag77 3%, Ag73 3%, Ag74 3% |
| up | 306 | 3.09 | 0.00 | 42.9 | Ag73 7%, Ag76 5%, Ag72 4% |
| down | 304 | 0.06 | 1.00 | 5 | Ag79 39%, O19 19%, Ag75 6% |
| down | 305 | 2.09 | 0.06 | 66.9 | Ag77 3%, Ag73 3%, Ag74 3% |

The orbital that holds the electron, or part of it, spans 66.7 atoms and lies near the conduction band's edge, so the electron has gone to the band. From this start the defect doesn't localise that carrier, so this isn't counted as a charge state of its own. The carrier is taken as free, which leaves out any weaker binding.

##### Its transition levels

Only charge +1 counts as a state of its own, so no level is found.

#### The Si-on-As substitute, on site As2

##### Charge +1, with two parallel spins

VASP printed this energy after each step of the relaxation, in eV, and then these last iterations.

```
   1 F= -.84552695E+03 E0= -.84552194E+03  d E =-.100092E-01  mag=     2.0000
   1 F= -.84559527E+03 E0= -.84559096E+03  d E =-.845595E+03  mag=     2.0000
   2 F= -.84562326E+03 E0= -.84561923E+03  d E =-.845623E+03  mag=     2.0000
   3 F= -.84563668E+03 E0= -.84563311E+03  d E =-.845637E+03  mag=     2.0000
   4 F= -.84564815E+03 E0= -.84564446E+03  d E =-.845648E+03  mag=     2.0000
   5 F= -.84564923E+03 E0= -.84564574E+03  d E =-.845649E+03  mag=     2.0000
   6 F= -.84565326E+03 E0= -.84564994E+03  d E =-.845653E+03  mag=     2.0000
   7 F= -.84565412E+03 E0= -.84565119E+03  d E =-.845654E+03  mag=     2.0000
   8 F= -.84565601E+03 E0= -.84565345E+03  d E =-.845656E+03  mag=     2.0000
   9 F= -.84565662E+03 E0= -.84565458E+03  d E =-.845657E+03  mag=     2.0000
  10 F= -.84565841E+03 E0= -.84565630E+03  d E =-.845658E+03  mag=     2.0000
  11 F= -.84565879E+03 E0= -.84565643E+03  d E =-.845659E+03  mag=     2.0000
  12 F= -.84565957E+03 E0= -.84565729E+03  d E =-.845660E+03  mag=     2.0000
   1 F= -.84565895E+03 E0= -.84565676E+03  d E =-.437685E-02  mag=     2.0000

       N       E                     dE             d eps       ncg     rms          rms(c)
...
DAV:  10    -0.845661072050E+03    0.31627E-02   -0.17349E-02  1800   0.258E-01    0.106E+00
DAV:  11    -0.845660520090E+03    0.55196E-03   -0.38764E-03  1264   0.165E-01    0.906E-01
DAV:  12    -0.845659090470E+03    0.14296E-02   -0.42148E-03   944   0.185E-01    0.638E-01
DAV:  13    -0.845659038870E+03    0.51601E-04   -0.14917E-02  1480   0.250E-01    0.644E-01
DAV:  14    -0.845658935810E+03    0.10306E-03   -0.36816E-03  1224   0.180E-01    0.269E-01
DAV:  15    -0.845658948910E+03   -0.13100E-04   -0.44502E-04   720   0.952E-02
   1 F= -.84565895E+03 E0= -.84565676E+03  d E =-.437685E-02  mag=     2.0000

  free  energy   TOTEN  =      -845.65894891 eV
  energy  without entropy=     -845.65457206  energy(sigma->0) =     -845.65676049
```

It started from the neutral state's atoms. In 14 steps F fell by 0.13 eV, E0 ended at −845.6568 eV, and the largest force ended at 0.059 eV/Å. The cell's moment was held at 2.00 μB. The relaxation and the second sampling of k took 33 min of wall time on 16 CPU cores.

Its atoms are O 1 to 45, Si 46, Zn 47 to 61, As 62 to 70 and Ag 71 to 80. These are the relaxed atoms nearest to the defect, and any others that moved far or hold much spin, with the moments that VASP found in their spheres.

| Atom | From the defect (Å) | Offset x, y, z (Å) | Moved (Å) | Moment (μB) |
|---|---|---|---|---|
| Si46 (the defect's) | 0.00 | 0.00 0.00 0.00 | 0.07 | 0.00 |
| O42 | 1.64 | 0.02 −1.49 0.68 | 0.07 | 0.02 |
| O38 | 1.64 | 0.03 −0.12 −1.64 | 0.09 | 0.20 |
| O18 | 1.64 | 1.22 0.93 0.60 | 0.12 | 0.02 |
| O43 | 1.65 | −1.46 0.73 0.25 | 0.31 | 0.09 |
| Ag80 | 2.95 | −2.01 0.39 −2.12 | 0.32 | 0.36 |
| Zn50 | 3.13 | 2.66 0.16 1.65 | 0.11 | 0.00 |
| Zn52 | 3.15 | 0.89 2.86 0.96 | 0.07 | 0.00 |
| Ag77 | 3.18 | −1.23 −2.84 −0.74 | 0.12 | 0.04 |
| O14 | 3.18 | 0.19 −0.20 3.17 | 0.08 | 0.01 |
| Zn59 | 3.22 | −2.80 0.21 1.56 | 0.19 | 0.00 |
| Zn60 | 3.24 | −0.90 −1.80 2.55 | 0.13 | 0.00 |
| O3 | 3.30 | 2.17 −2.29 −0.97 | 0.04 | 0.00 |
| Zn49 | 3.33 | 1.62 −2.74 0.97 | 0.07 | 0.00 |
| O37 | 3.75 | −2.73 −1.69 1.94 | 0.03 | 0.13 |
| O28 | 4.35 | −1.17 0.24 −4.18 | 0.16 | 0.19 |
| Ag72 | 5.70 | −3.77 −1.47 4.02 | 0.27 | 0.19 |
| Ag78 | 5.89 | −1.48 −5.28 −2.14 | 0.20 | 0.13 |

VASP's levels round the last filled one were these, in eV.

```
 spin component 1
 k-point     1 :       0.2300    0.2700    0.2500
  band No.  band energies     occupation
    300       2.0807      1.00000
    301       2.1039      1.00000
    302       2.1683      1.00000
    303       2.2849      1.00000
    304       2.3768      1.00000
    305       2.4107      1.00000
    306       4.5033      0.00000
    307       5.5681      0.00000
    308       5.7154      0.00000
    309       5.8681      0.00000
    310       6.3078      0.00000
    311       6.4565      0.00000
 spin component 2
 k-point     1 :       0.2300    0.2700    0.2500
  band No.  band energies     occupation
    298       2.0894      1.00000
    299       2.1345      1.00000
    300       2.1710      1.00000
    301       2.4174      1.00000
    302       2.5029      0.99856
    303       2.5253      0.91805
    304       2.5646      0.08339
    305       2.7886      0.00000
    306       4.5284      0.00000
    307       5.6010      0.00000
    308       5.7452      0.00000
    309       5.8919      0.00000
```

The mean potential at the atoms differs from the perfect cell's so that +0.043 eV is added to each, and the perfect cell's highest filled level, 2.411 eV, is taken away. The shares are from VASP's projections on the atoms.

| Spin | Band | Level (eV) | Filling | Atoms spanned | Largest shares |
|---|---|---|---|---|---|
| up | 305 | 0.04 | 1.00 | 4.1 | Ag74 42%, O1 23%, O11 6% |
| up | 306 | 2.13 | 0.00 | 68.5 | Ag71 3%, Ag75 3%, Ag73 3% |
| down | 302 | 0.13 | 1.00 | 9.9 | Ag72 21%, Ag78 17%, O37 9% |
| down | 303 | 0.16 | 0.92 | 5.9 | Ag76 33%, O10 18%, Ag78 12% |
| down | 304 | 0.20 | 0.08 | 9.7 | Ag72 23%, Ag78 15%, O37 11% |
| down | 305 | 0.42 | 0.00 | 4 | Ag80 43%, O38 18%, O28 16% |

The orbital that holds the hole, or part of it, spans 9.7 atoms and lies near the valence band's edge, so the hole has gone to the band. From this start the defect doesn't localise that carrier, so this isn't counted as a charge state of its own. The carrier is taken as free, which leaves out any weaker binding.

##### Charge +1, another start

VASP printed this energy after each step of the relaxation, in eV, and then these last iterations.

```
   1 F= -.84530092E+03 E0= -.84529395E+03  d E =-.139425E-01
   1 F= -.84335376E+03 E0= -.84334422E+03  d E =-.843354E+03
   2 F= -.84527045E+03 E0= -.84526216E+03  d E =-.845270E+03
   3 F= -.84522976E+03 E0= -.84522318E+03  d E =-.845230E+03
   4 F= -.84520858E+03 E0= -.84520145E+03  d E =-.845209E+03
   5 F= -.84520268E+03 E0= -.84519409E+03  d E =-.845203E+03
   6 F= -.84465605E+03 E0= -.84464552E+03  d E =-.844656E+03
   7 F= -.84240989E+03 E0= -.84239830E+03  d E =-.842410E+03
   8 F= -.83525464E+03 E0= -.83524281E+03  d E =-.835255E+03
   9 F= -.84269391E+03 E0= -.84268191E+03  d E =-.842694E+03
  10 F= -.84206633E+03 E0= -.84205429E+03  d E =-.842066E+03
  11 F= -.83948008E+03 E0= -.83947142E+03  d E =-.839480E+03
  12 F= -.83610785E+03 E0= -.83610199E+03  d E =-.836108E+03
   1 F= -.84000641E+03 E0= -.83999725E+03  d E =-.183234E-01
   1 F= -.84530096E+03 E0= -.84529450E+03  d E =-.129353E-01

       N       E                     dE             d eps       ncg     rms          rms(c)
DAV:   1    -0.845302712884E+03   -0.84530E+03   -0.84050E-03   360   0.989E-02    0.965E-01
DAV:   2    -0.845301688636E+03    0.10242E-02   -0.97387E-04   352   0.843E-02    0.740E-01
DAV:   3    -0.845300964150E+03    0.72449E-03   -0.57495E-04   352   0.452E-02
   1 F= -.84530096E+03 E0= -.84529450E+03  d E =-.129353E-01

  free  energy   TOTEN  =      -845.30096415 eV
  energy  without entropy=     -845.28802883  energy(sigma->0) =     -845.29449649
```

It started from the neutral state's atoms. In 15 steps F fell by 0.00 eV, E0 ended at −845.2945 eV, and the largest force ended at 0.256 eV/Å. Its electrons are even in number, and this run had no unpaired spins. The relaxation and the second sampling of k took 275 min of wall time on 16 CPU cores.

Its atoms are O 1 to 45, Si 46, Zn 47 to 61, As 62 to 70 and Ag 71 to 80. These are the relaxed atoms nearest to the defect, and any others that moved far.

| Atom | From the defect (Å) | Offset x, y, z (Å) | Moved (Å) |
|---|---|---|---|
| Si46 (the defect's) | 0.00 | 0.00 0.00 0.00 | 0.06 |
| O42 | 1.63 | 0.05 −1.49 0.67 | 0.09 |
| O38 | 1.64 | 0.02 −0.10 −1.64 | 0.04 |
| O18 | 1.64 | 1.22 0.93 0.58 | 0.13 |
| O43 | 1.65 | −1.46 0.73 0.26 | 0.28 |
| Ag80 | 2.95 | −2.02 0.39 −2.12 | 0.30 |
| Zn50 | 3.12 | 2.63 0.14 1.66 | 0.14 |
| Zn52 | 3.15 | 0.92 2.86 0.95 | 0.06 |
| O14 | 3.16 | 0.24 −0.18 3.15 | 0.09 |
| Ag77 | 3.20 | −1.23 −2.86 −0.74 | 0.10 |
| Zn59 | 3.23 | −2.80 0.15 1.59 | 0.14 |
| Zn60 | 3.24 | −0.88 −1.79 2.55 | 0.13 |
| O3 | 3.32 | 2.18 −2.30 −0.99 | 0.04 |
| Zn49 | 3.33 | 1.64 −2.74 0.95 | 0.08 |

VASP's levels round the last filled one were these, in eV.

```
 k-point     1 :       0.2300    0.2700    0.2500
  band No.  band energies     occupation
    299       2.0182      2.00000
    300       2.0340      2.00000
    301       2.2042      2.00000
    302       2.2356      1.99952
    303       2.2583      1.93968
    304       2.2668      1.79951
    305       2.3008      0.26129
    306       4.4954      0.00000
    307       5.5397      0.00000
    308       5.6937      0.00000
    309       5.8648      0.00000
    310       6.3183      0.00000
```

The mean potential at the atoms differs from the perfect cell's so that +0.043 eV is added to each, and the perfect cell's highest filled level, 2.411 eV, is taken away. The shares are from VASP's projections on the atoms.

| Band | Level (eV) | Filling | Atoms spanned | Largest shares |
|---|---|---|---|---|
| 304 | −0.10 | 0.90 | 16.2 | Ag78 16%, Ag80 9%, O19 8% |
| 305 | −0.07 | 0.13 | 11.4 | Ag80 23%, O38 11%, O28 9% |

The orbital that holds the hole, or part of it, spans 11.4 atoms and lies near the valence band's edge, so the hole has gone to the band. From this start the defect doesn't localise that carrier, so this isn't counted as a charge state of its own. The carrier is taken as free, which leaves out any weaker binding.

##### Charge 0

VASP printed this energy after each step of the relaxation, in eV, and then these last iterations.

```
   1 F= -.84261993E+03 E0= -.84261672E+03  d E =-.643118E-02  mag=     0.9012
   1 F= -.84254442E+03 E0= -.84254223E+03  d E =-.842544E+03  mag=     1.0125
   2 F= -.84296168E+03 E0= -.84295838E+03  d E =-.842962E+03  mag=     1.0033
   3 F= -.84300758E+03 E0= -.84300259E+03  d E =-.843008E+03  mag=     0.6852
   4 F= -.84303535E+03 E0= -.84303112E+03  d E =-.843035E+03  mag=     0.6564
   5 F= -.84306332E+03 E0= -.84305898E+03  d E =-.843063E+03  mag=     0.6862
   6 F= -.84307864E+03 E0= -.84307498E+03  d E =-.843079E+03  mag=     0.8117
   7 F= -.84308203E+03 E0= -.84307831E+03  d E =-.843082E+03  mag=     0.7286
   8 F= -.84310778E+03 E0= -.84310778E+03  d E =-.843108E+03  mag=     0.6618
   9 F= -.84238923E+03 E0= -.84238923E+03  d E =-.842389E+03  mag=     1.0008
  10 F= -.84310646E+03 E0= -.84310646E+03  d E =-.843106E+03  mag=     1.2913
  11 F= -.84307021E+03 E0= -.84307019E+03  d E =-.843070E+03  mag=     0.9985
  12 F= -.84310617E+03 E0= -.84310614E+03  d E =-.843106E+03  mag=     1.0040
  13 F= -.84310945E+03 E0= -.84310944E+03  d E =-.843109E+03  mag=     1.0030
  14 F= -.84311325E+03 E0= -.84311325E+03  d E =-.843113E+03  mag=     1.0001
  15 F= -.84311768E+03 E0= -.84311768E+03  d E =-.843118E+03  mag=     1.0004
  16 F= -.84312187E+03 E0= -.84312187E+03  d E =-.843122E+03  mag=     1.0016
  17 F= -.84312236E+03 E0= -.84312236E+03  d E =-.843122E+03  mag=     1.0003
  18 F= -.84312334E+03 E0= -.84312334E+03  d E =-.843123E+03  mag=     0.9997
   1 F= -.84312368E+03 E0= -.84312368E+03  d E =-.364654E-12  mag=     1.0000

       N       E                     dE             d eps       ncg     rms          rms(c)
...
DAV:   3    -0.843128570060E+03    0.21796E-01   -0.28953E-02  1528   0.675E-01    0.469E-01
DAV:   4    -0.843123862576E+03    0.47075E-02   -0.76121E-02  1856   0.909E-01    0.273E-01
DAV:   5    -0.843124697568E+03   -0.83499E-03   -0.24727E-02  1344   0.461E-01    0.304E-01
DAV:   6    -0.843123713099E+03    0.98447E-03   -0.88174E-03  2032   0.527E-01    0.993E-02
DAV:   7    -0.843123708540E+03    0.45588E-05   -0.21529E-03  1336   0.137E-01    0.557E-02
DAV:   8    -0.843123680987E+03    0.27553E-04   -0.17029E-04   744   0.130E-01
   1 F= -.84312368E+03 E0= -.84312368E+03  d E =-.364654E-12  mag=     1.0000

  free  energy   TOTEN  =      -843.12368099 eV
  energy  without entropy=     -843.12368099  energy(sigma->0) =     -843.12368099
```

It has 1 hole more than the nominal charges would give. It started from PET-MAD's structure, with the bonds round one or two ions bent to hold the extra charge, slightly shaken. In 20 steps F fell by 0.50 eV, E0 ended at −843.1237 eV, and the largest force ended at 0.052 eV/Å. The cell's moment is 1.00 μB. The relaxation and the second sampling of k took 73 min of wall time on 16 CPU cores.

Its atoms are O 1 to 45, Si 46, Zn 47 to 61, As 62 to 70 and Ag 71 to 80. These are the relaxed atoms nearest to the defect, and any others that moved far or hold much spin, with the moments that VASP found in their spheres.

| Atom | From the defect (Å) | Offset x, y, z (Å) | Moved (Å) | Moment (μB) |
|---|---|---|---|---|
| Si46 (the defect's) | 0.00 | 0.00 0.00 0.00 | 0.06 | 0.00 |
| O42 | 1.63 | 0.05 −1.49 0.67 | 0.09 | 0.01 |
| O38 | 1.64 | 0.02 −0.10 −1.64 | 0.04 | 0.20 |
| O18 | 1.64 | 1.22 0.93 0.58 | 0.13 | 0.02 |
| O43 | 1.65 | −1.46 0.73 0.26 | 0.28 | 0.09 |
| Ag80 | 2.95 | −2.02 0.39 −2.12 | 0.30 | 0.35 |
| Zn50 | 3.12 | 2.63 0.14 1.66 | 0.14 | 0.00 |
| Zn52 | 3.15 | 0.92 2.86 0.95 | 0.06 | 0.00 |
| O14 | 3.16 | 0.24 −0.18 3.15 | 0.09 | 0.00 |
| Ag77 | 3.20 | −1.23 −2.86 −0.74 | 0.10 | 0.00 |
| Zn59 | 3.23 | −2.80 0.15 1.59 | 0.14 | 0.00 |
| Zn60 | 3.24 | −0.88 −1.79 2.55 | 0.13 | 0.00 |
| O3 | 3.32 | 2.18 −2.30 −0.99 | 0.04 | 0.00 |
| Zn49 | 3.33 | 1.64 −2.74 0.95 | 0.08 | 0.00 |
| O28 | 4.36 | −1.16 0.24 −4.20 | 0.15 | 0.18 |

VASP's levels round the last filled one were these, in eV.

```
 spin component 1
 k-point     1 :       0.2300    0.2700    0.2500
  band No.  band energies     occupation
    300       2.1497      1.00000
    301       2.1850      1.00000
    302       2.3370      1.00000
    303       2.4441      1.00000
    304       2.4506      1.00000
    305       2.5100      1.00000
    306       4.4929      0.00000
    307       5.5535      0.00000
    308       5.6915      0.00000
    309       5.8543      0.00000
    310       6.3052      0.00000
    311       6.4306      0.00000
 spin component 2
 k-point     1 :       0.2300    0.2700    0.2500
  band No.  band energies     occupation
    299       2.1530      1.00000
    300       2.1881      1.00000
    301       2.3385      1.00000
    302       2.4455      1.00000
    303       2.4528      1.00000
    304       2.5144      1.00000
    305       2.7113      0.00000
    306       4.5043      0.00000
    307       5.5636      0.00000
    308       5.7087      0.00000
    309       5.8679      0.00000
    310       6.3176      0.00000
```

The mean potential at the atoms differs from the perfect cell's so that +0.011 eV is added to each, and the perfect cell's highest filled level, 2.411 eV, is taken away. The shares are from VASP's projections on the atoms.

| Spin | Band | Level (eV) | Filling | Atoms spanned | Largest shares |
|---|---|---|---|---|---|
| up | 305 | 0.11 | 1.00 | 5 | Ag72 38%, O37 21%, O2 6% |
| up | 306 | 2.09 | 0.00 | 67.9 | Ag71 3%, Ag73 3%, Ag75 3% |
| down | 304 | 0.11 | 1.00 | 4.8 | Ag72 39%, O37 21%, O2 6% |
| down | 305 | 0.31 | 0.00 | 4.1 | Ag80 42%, O38 18%, O28 15% |

E_defect − E_perfect = −843.1237 − (−845.4959) = 2.372 eV.

With the second sampling of k the same atoms gave this.

```
   1 F= -.84308973E+03 E0= -.84308973E+03  d E =-.379674E-15  mag=     1.0000
```

There the difference is −843.0897 − (−845.4644) = 2.375 eV. The error bar is √(0.002² + 0.001²), which is rounded to 0.01 eV.

Against the pure elements, with E_F = 0, E_f = 2.372 + (−14.596) − (−8.703) = −3.52 ± 0.01 eV. It becomes −3.52 + (−5.11) − (−9.37) = 0.74 eV when O-rich and −3.52 + (−3.05) − (−7.72) = 1.15 eV when O-poor.

##### Charge −1

VASP printed this energy after each step of the relaxation, in eV, and then these last iterations.

```
   1 F= -.83976920E+03 E0= -.83976920E+03  d E =-.608911E-27
   1 F= -.83963198E+03 E0= -.83963198E+03  d E =-.839632E+03
   2 F= -.84034971E+03 E0= -.84034971E+03  d E =-.840350E+03
   3 F= -.84022623E+03 E0= -.84022623E+03  d E =-.840226E+03
   4 F= -.84048835E+03 E0= -.84048835E+03  d E =-.840488E+03
   5 F= -.84047863E+03 E0= -.84047863E+03  d E =-.840479E+03
   6 F= -.84050911E+03 E0= -.84050911E+03  d E =-.840509E+03
   7 F= -.84050810E+03 E0= -.84050810E+03  d E =-.840508E+03
   8 F= -.84051489E+03 E0= -.84051489E+03  d E =-.840515E+03
   9 F= -.84051444E+03 E0= -.84051444E+03  d E =-.840514E+03
  10 F= -.84051637E+03 E0= -.84051637E+03  d E =-.840516E+03
  11 F= -.84051537E+03 E0= -.84051537E+03  d E =-.840515E+03
  12 F= -.84051668E+03 E0= -.84051668E+03  d E =-.840517E+03
   1 F= -.84051601E+03 E0= -.84051601E+03  d E =-.454909E-12

       N       E                     dE             d eps       ncg     rms          rms(c)
...
DAV:   5    -0.840520273861E+03   -0.33669E-02   -0.73505E-02   672   0.694E-01    0.563E-01
DAV:   6    -0.840516959530E+03    0.33143E-02   -0.18807E-02   976   0.549E-01    0.244E-01
DAV:   7    -0.840515810875E+03    0.11487E-02   -0.80955E-03   696   0.271E-01    0.968E-02
DAV:   8    -0.840516736866E+03   -0.92599E-03   -0.99203E-03   920   0.383E-01    0.223E-01
DAV:   9    -0.840516036074E+03    0.70079E-03   -0.30683E-03   920   0.235E-01    0.116E-01
DAV:  10    -0.840516006476E+03    0.29598E-04   -0.91611E-04   600   0.678E-02
   1 F= -.84051601E+03 E0= -.84051601E+03  d E =-.454909E-12

  free  energy   TOTEN  =      -840.51600648 eV
  energy  without entropy=     -840.51600648  energy(sigma->0) =     -840.51600648
```

At this charge every ion could keep its nominal one. It started from the perfect crystal's positions, slightly shaken. In 14 steps F fell by 0.75 eV, E0 ended at −840.5160 eV, and the largest force ended at 0.069 eV/Å. Its electrons are even in number, and this run had no unpaired spins. The relaxation and the second sampling of k took 20 min of wall time on 16 CPU cores.

Its atoms are O 1 to 45, Si 46, Zn 47 to 61, As 62 to 70 and Ag 71 to 80. These are the relaxed atoms nearest to the defect, and any others that moved far.

| Atom | From the defect (Å) | Offset x, y, z (Å) | Moved (Å) |
|---|---|---|---|
| Si46 (the defect's) | 0.00 | 0.00 0.00 0.00 | 0.07 |
| O38 | 1.61 | 0.06 −0.08 −1.61 | 0.13 |
| O43 | 1.64 | −1.39 0.75 0.43 | 0.10 |
| O42 | 1.65 | 0.03 −1.51 0.66 | 0.13 |
| O18 | 1.66 | 1.24 0.91 0.60 | 0.03 |
| Ag80 | 3.04 | −2.24 0.06 −2.05 | 0.18 |
| Zn52 | 3.09 | 0.84 2.82 0.95 | 0.06 |
| Zn50 | 3.12 | 2.63 0.12 1.67 | 0.07 |
| O14 | 3.14 | 0.16 −0.25 3.13 | 0.08 |
| Ag77 | 3.18 | −1.30 −2.80 −0.77 | 0.21 |
| Zn59 | 3.25 | −2.85 0.11 1.56 | 0.16 |
| Zn60 | 3.26 | −0.95 −1.85 2.50 | 0.15 |
| Zn49 | 3.30 | 1.59 −2.75 0.92 | 0.11 |
| O3 | 3.35 | 2.16 −2.35 −1.02 | 0.08 |

VASP's levels round the last filled one were these, in eV.

```
 k-point     1 :       0.2300    0.2700    0.2500
  band No.  band energies     occupation
    300       2.1972      2.00000
    301       2.2860      2.00000
    302       2.3504      2.00000
    303       2.3668      2.00000
    304       2.4579      2.00000
    305       2.5227      2.00000
    306       4.4838      0.00000
    307       5.5465      0.00000
    308       5.6774      0.00000
    309       5.8234      0.00000
    310       6.3091      0.00000
    311       6.3963      0.00000
```

The mean potential at the atoms differs from the perfect cell's so that −0.018 eV is added to each, and the perfect cell's highest filled level, 2.411 eV, is taken away. The shares are from VASP's projections on the atoms.

| Band | Level (eV) | Filling | Atoms spanned | Largest shares |
|---|---|---|---|---|
| 305 | 0.09 | 1.00 | 4.3 | Ag80 42%, O38 17%, O28 14% |
| 306 | 2.06 | 0.00 | 67.3 | Ag71 3%, Ag73 3%, Ag75 3% |

VASP's potentials at the atoms were these, in eV.

```
       1 -74.8110       2 -75.6306       3 -75.9320       4 -76.1389       5 -75.7652
       6 -76.1407       7 -76.0084       8 -76.0554       9 -76.4307      10 -74.7082
      11 -75.7577      12 -75.8429      13 -76.0707      14 -75.8074      15 -76.2463
      16 -76.0110      17 -75.9799      18 -75.5085      19 -74.7507      20 -75.7118
      21 -75.9157      22 -76.1542      23 -75.9400      24 -76.2057      25 -76.0408
      26 -76.0190      27 -76.4600      28 -74.7428      29 -75.6908      30 -76.0067
      31 -76.2610      32 -75.7997      33 -76.1027      34 -75.9353      35 -75.9428
      36 -76.5087      37 -74.8034      38 -74.6288      39 -75.9065      40 -76.2101
      41 -75.8170      42 -75.2244      43 -75.1161      44 -75.9743      45 -76.4780
      46 -88.3050      47 -40.1564      48 -39.9658      49 -39.8774      50 -39.9552
      51 -39.9369      52 -39.8621      53 -40.1635      54 -39.9478      55 -40.0896
      56 -40.1089      57 -39.7264      58 -40.1034      59 -39.9836      60 -39.8539
      61 -40.0514      62 -57.5725      63 -57.7534      64 -57.6221      65 -57.8245
      66 -57.7194      67 -57.8097      68 -57.6469      69 -57.7453      70 -57.6470
      71 -78.8628      72 -78.6667      73 -78.8603      74 -78.6997      75 -78.8384
      76 -78.6576      77 -78.8069      78 -78.6938      79 -78.7225      80 -78.6419
```

The point-charge model gives +0.192 eV for the images. Beyond 4.95 Å the 40 far atoms' potentials differ from the model's by −0.011 V, with a scatter of 0.044 V. So E_corr = 0.192 − (−1)(−0.011) = +0.181 eV.

E_defect − E_perfect = −840.5160 − (−845.4959) = 4.980 eV.

With the second sampling of k the same atoms gave this.

```
   1 F= -.84048348E+03 E0= -.84048348E+03  d E =-.103843E-35
```

There the difference is −840.4835 − (−845.4644) = 4.981 eV. The error bar is √(0.001² + 0.044² + 0.002²), which is rounded to 0.05 eV.

Against the pure elements, with E_F = 0, E_f = 4.980 + (0.181) + (−14.596) − (−8.703) + (−1)(1.576) = −2.31 ± 0.05 eV. It becomes −2.31 + (−5.11) − (−9.37) = 1.95 eV when O-rich and −2.31 + (−3.05) − (−7.72) = 2.36 eV when O-poor.

##### Its transition levels

Its lowest states cross where E_F = (−2.31 − (−3.52))/1 = 1.21 eV, from 0 to −1.

#### The N-on-O substitute, on site O7

##### Charge +1, with two parallel spins

VASP printed this energy after each step of the relaxation, in eV, and then these last iterations.

```
   1 F= -.84720607E+03 E0= -.84720333E+03  d E =-.548556E-02  mag=     2.0000
   1 F= -.84725021E+03 E0= -.84724781E+03  d E =-.847250E+03  mag=     2.0000
   2 F= -.84728473E+03 E0= -.84728205E+03  d E =-.847285E+03  mag=     2.0000
   3 F= -.84729363E+03 E0= -.84729164E+03  d E =-.847294E+03  mag=     2.0000
   4 F= -.84730433E+03 E0= -.84730260E+03  d E =-.847304E+03  mag=     2.0000
   5 F= -.84730555E+03 E0= -.84730491E+03  d E =-.847306E+03  mag=     2.0000
   6 F= -.84730909E+03 E0= -.84730864E+03  d E =-.847309E+03  mag=     2.0000
   7 F= -.84731005E+03 E0= -.84730969E+03  d E =-.847310E+03  mag=     2.0000
   8 F= -.84731112E+03 E0= -.84731071E+03  d E =-.847311E+03  mag=     2.0000
   9 F= -.84731129E+03 E0= -.84731084E+03  d E =-.847311E+03  mag=     2.0000
  10 F= -.84731167E+03 E0= -.84731122E+03  d E =-.847312E+03  mag=     2.0000
   1 F= -.84731173E+03 E0= -.84731132E+03  d E =-.812443E-03  mag=     2.0000

       N       E                     dE             d eps       ncg     rms          rms(c)
...
DAV:   7    -0.847313355701E+03   -0.51447E-02   -0.21720E-02  1724   0.455E-01    0.878E-01
DAV:   8    -0.847313932462E+03   -0.57676E-03   -0.36500E-03  1488   0.175E-01    0.100E+00
DAV:   9    -0.847311690299E+03    0.22422E-02   -0.52678E-03  1064   0.221E-01    0.554E-01
DAV:  10    -0.847311575572E+03    0.11473E-03   -0.36469E-03  1280   0.114E-01    0.166E-01
DAV:  11    -0.847311832421E+03   -0.25685E-03   -0.31864E-04   728   0.552E-02    0.215E-01
DAV:  12    -0.847311727612E+03    0.10481E-03   -0.33115E-04   688   0.119E-01
   1 F= -.84731173E+03 E0= -.84731132E+03  d E =-.812443E-03  mag=     2.0000

  free  energy   TOTEN  =      -847.31172761 eV
  energy  without entropy=     -847.31091517  energy(sigma->0) =     -847.31132139
```

It started from the neutral state's atoms. In 12 steps F fell by 0.11 eV, E0 ended at −847.3113 eV, and the largest force ended at 0.029 eV/Å. The cell's moment was held at 2.00 μB. The relaxation and the second sampling of k took 29 min of wall time on 16 CPU cores.

Its atoms are N 1, O 2 to 45, Zn 46 to 60, As 61 to 70 and Ag 71 to 80. These are the relaxed atoms nearest to the defect, and any others that moved far or hold much spin, with the moments that VASP found in their spheres.

| Atom | From the defect (Å) | Offset x, y, z (Å) | Moved (Å) | Moment (μB) |
|---|---|---|---|---|
| N1 (the defect's) | 0.00 | 0.00 0.00 0.00 | 0.52 | 0.35 |
| As70 | 1.79 | 1.66 −0.67 −0.04 | 0.21 | −0.01 |
| Zn58 | 1.98 | −1.25 −0.46 1.46 | 0.29 | 0.01 |
| Ag79 | 2.15 | −0.49 1.97 −0.72 | 0.17 | 0.21 |
| Ag80 | 2.20 | −0.61 −0.57 −2.03 | 0.27 | 0.16 |
| O43 | 2.82 | 1.59 −2.24 0.66 | 0.10 | 0.02 |
| O39 | 2.84 | 2.21 −0.72 −1.63 | 0.75 | 0.04 |
| O19 | 2.91 | 2.77 0.34 0.82 | 0.22 | 0.01 |
| O45 | 2.94 | −2.86 0.26 0.60 | 0.04 | 0.00 |
| O38 | 3.25 | −1.22 −2.35 1.88 | 0.05 | 0.16 |
| Zn51 | 3.42 | 2.35 2.30 0.94 | 0.06 | 0.00 |
| O44 | 3.46 | −0.88 0.24 3.34 | 0.09 | 0.01 |
| O23 | 3.48 | 1.18 1.85 2.70 | 0.04 | 0.00 |
| O7 | 3.58 | 0.67 3.46 0.63 | 0.05 | 0.03 |
| Ag72 | 5.02 | −2.33 −2.06 3.94 | 0.35 | 0.23 |

VASP's levels round the last filled one were these, in eV.

```
 spin component 1
 k-point     1 :       0.2300    0.2700    0.2500
  band No.  band energies     occupation
    300       2.1405      1.00000
    301       2.2178      1.00000
    302       2.2616      1.00000
    303       2.3173      1.00000
    304       2.3481      1.00000
    305       2.4920      1.00000
    306       4.5363      0.00000
    307       5.6184      0.00000
    308       5.7317      0.00000
    309       5.8963      0.00000
    310       6.3407      0.00000
    311       6.4756      0.00000
 spin component 2
 k-point     1 :       0.2300    0.2700    0.2500
  band No.  band energies     occupation
    298       2.1867      1.00000
    299       2.2463      1.00000
    300       2.3051      1.00000
    301       2.3767      1.00000
    302       2.5034      0.99987
    303       2.5225      0.98928
    304       2.5875      0.01085
    305       2.8437      0.00000
    306       4.5719      0.00000
    307       5.6568      0.00000
    308       5.7589      0.00000
    309       5.9345      0.00000
```

The mean potential at the atoms differs from the perfect cell's so that +0.023 eV is added to each, and the perfect cell's highest filled level, 2.411 eV, is taken away. The shares are from VASP's projections on the atoms.

| Spin | Band | Level (eV) | Filling | Atoms spanned | Largest shares |
|---|---|---|---|---|---|
| up | 305 | 0.10 | 1.00 | 3.6 | Ag76 47%, O11 23%, O21 8% |
| up | 306 | 2.15 | 0.00 | 69.7 | Ag71 3%, Ag77 3%, Ag75 3% |
| down | 302 | 0.11 | 1.00 | 4.5 | Ag76 42%, O11 20%, O21 7% |
| down | 303 | 0.13 | 0.99 | 6.4 | Ag78 35%, O20 15%, O30 6% |
| down | 304 | 0.20 | 0.01 | 10.2 | Ag72 25%, Ag78 10%, O38 10% |
| down | 305 | 0.46 | 0.00 | 5.9 | Ag79 26%, N1 25%, Ag80 18% |

The orbital that holds the hole, or part of it, spans 10.2 atoms and lies near the valence band's edge, so the hole has gone to the band. From this start the defect doesn't localise that carrier, so this isn't counted as a charge state of its own. The carrier is taken as free, which leaves out any weaker binding.

##### Charge +1, another start

VASP printed this energy after each step of the relaxation, in eV, and then these last iterations.

```
   1 F= -.84697561E+03 E0= -.84696764E+03  d E =-.159260E-01
   1 F= -.84703360E+03 E0= -.84702634E+03  d E =-.847034E+03
   2 F= -.84706190E+03 E0= -.84705508E+03  d E =-.847062E+03
   3 F= -.84707185E+03 E0= -.84706468E+03  d E =-.847072E+03
   4 F= -.84708008E+03 E0= -.84707310E+03  d E =-.847080E+03
   5 F= -.84708252E+03 E0= -.84707542E+03  d E =-.847083E+03
   6 F= -.84708612E+03 E0= -.84707887E+03  d E =-.847086E+03
   7 F= -.84708774E+03 E0= -.84708025E+03  d E =-.847088E+03
   8 F= -.84708992E+03 E0= -.84708222E+03  d E =-.847090E+03
   9 F= -.84709078E+03 E0= -.84708290E+03  d E =-.847091E+03
  10 F= -.84709184E+03 E0= -.84708414E+03  d E =-.847092E+03
  11 F= -.84709049E+03 E0= -.84708315E+03  d E =-.847090E+03
  12 F= -.84709290E+03 E0= -.84708503E+03  d E =-.847093E+03
  13 F= -.84709234E+03 E0= -.84708441E+03  d E =-.847092E+03
  14 F= -.84709365E+03 E0= -.84708578E+03  d E =-.847094E+03
   1 F= -.84709331E+03 E0= -.84708564E+03  d E =-.153407E-01

       N       E                     dE             d eps       ncg     rms          rms(c)
...
DAV:   8    -0.847094914591E+03    0.28200E-02   -0.40394E-02   816   0.761E-01    0.576E-01
DAV:   9    -0.847094566021E+03    0.34857E-03   -0.17472E-02   896   0.437E-01    0.397E-01
DAV:  10    -0.847093772929E+03    0.79309E-03   -0.26834E-03   792   0.200E-01    0.267E-01
DAV:  11    -0.847093620782E+03    0.15215E-03   -0.20398E-03   744   0.173E-01    0.236E-01
DAV:  12    -0.847093281167E+03    0.33962E-03   -0.55204E-04   368   0.139E-01    0.960E-02
DAV:  13    -0.847093306525E+03   -0.25358E-04   -0.68336E-04   472   0.857E-02
   1 F= -.84709331E+03 E0= -.84708564E+03  d E =-.153407E-01

  free  energy   TOTEN  =      -847.09330652 eV
  energy  without entropy=     -847.07796584  energy(sigma->0) =     -847.08563618
```

It started from the neutral state's atoms. In 16 steps F fell by 0.12 eV, E0 ended at −847.0856 eV, and the largest force ended at 0.051 eV/Å. Its electrons are even in number, and this run had no unpaired spins. The relaxation and the second sampling of k took 33 min of wall time on 16 CPU cores.

Its atoms are N 1, O 2 to 45, Zn 46 to 60, As 61 to 70 and Ag 71 to 80. These are the relaxed atoms nearest to the defect, and any others that moved far.

| Atom | From the defect (Å) | Offset x, y, z (Å) | Moved (Å) |
|---|---|---|---|
| N1 (the defect's) | 0.00 | 0.00 0.00 0.00 | 0.60 |
| As70 | 1.77 | 1.66 −0.63 0.01 | 0.22 |
| Zn58 | 1.98 | −1.23 −0.46 1.48 | 0.35 |
| Ag79 | 2.16 | −0.50 1.98 −0.72 | 0.16 |
| Ag80 | 2.17 | −0.70 −0.72 −1.92 | 0.35 |
| O43 | 2.81 | 1.60 −2.20 0.71 | 0.14 |
| O39 | 2.85 | 2.31 −0.64 −1.54 | 0.86 |
| O19 | 2.93 | 2.75 0.37 0.92 | 0.24 |
| O45 | 2.97 | −2.88 0.27 0.66 | 0.04 |
| O38 | 3.26 | −1.22 −2.33 1.92 | 0.08 |
| Zn51 | 3.44 | 2.33 2.32 1.02 | 0.06 |
| O44 | 3.49 | −0.89 0.26 3.37 | 0.14 |
| O36 | 3.55 | 0.74 2.16 −2.71 | 0.08 |
| O23 | 3.57 | 1.18 1.89 2.79 | 0.04 |
| Ag72 | 5.09 | −2.34 −2.06 4.02 | 0.34 |

VASP's levels round the last filled one were these, in eV.

```
 k-point     1 :       0.2300    0.2700    0.2500
  band No.  band energies     occupation
    299       2.2041      2.00000
    300       2.2599      2.00000
    301       2.3101      2.00000
    302       2.3949      2.00000
    303       2.4382      1.99920
    304       2.4731      1.62244
    305       2.4980      0.37836
    306       4.5570      0.00000
    307       5.6355      0.00000
    308       5.7375      0.00000
    309       5.9272      0.00000
    310       6.3527      0.00000
```

The mean potential at the atoms differs from the perfect cell's so that +0.031 eV is added to each, and the perfect cell's highest filled level, 2.411 eV, is taken away. The shares are from VASP's projections on the atoms.

| Band | Level (eV) | Filling | Atoms spanned | Largest shares |
|---|---|---|---|---|
| 304 | 0.09 | 0.81 | 11.4 | Ag78 22%, Ag79 11%, N1 9% |
| 305 | 0.12 | 0.19 | 16 | Ag72 12%, Ag80 11%, Ag79 11% |

The orbital that holds the hole, or part of it, spans 11.4 atoms and lies near the valence band's edge, so the hole has gone to the band. From this start the defect doesn't localise that carrier, so this isn't counted as a charge state of its own. The carrier is taken as free, which leaves out any weaker binding.

##### Charge 0

VASP printed this energy after each step of the relaxation, in eV, and then these last iterations.

```
   1 F= -.84432687E+03 E0= -.84432687E+03  d E =-.821534E-15  mag=     1.0000
   1 F= -.84417078E+03 E0= -.84417078E+03  d E =-.844171E+03  mag=     0.9977
   2 F= -.84467956E+03 E0= -.84467956E+03  d E =-.844680E+03  mag=     0.9984
   3 F= -.84465148E+03 E0= -.84465148E+03  d E =-.844651E+03  mag=     0.9971
   4 F= -.84472309E+03 E0= -.84472309E+03  d E =-.844723E+03  mag=     1.0006
   5 F= -.84472467E+03 E0= -.84472467E+03  d E =-.844725E+03  mag=     1.0037
   6 F= -.84473751E+03 E0= -.84473751E+03  d E =-.844738E+03  mag=     1.0003
   7 F= -.84473738E+03 E0= -.84473738E+03  d E =-.844737E+03  mag=     1.0000
   8 F= -.84474000E+03 E0= -.84474000E+03  d E =-.844740E+03  mag=     0.9999
   9 F= -.84473983E+03 E0= -.84473983E+03  d E =-.844740E+03  mag=     0.9999
  10 F= -.84474058E+03 E0= -.84474058E+03  d E =-.844741E+03  mag=     1.0000
   1 F= -.84474013E+03 E0= -.84474013E+03  d E =-.570761E-16  mag=     1.0000
   1 F= -.84474072E+03 E0= -.84474072E+03  d E =-.504909E-16  mag=     1.0000

       N       E                     dE             d eps       ncg     rms          rms(c)
...
DAV:   2    -0.844746272559E+03    0.50728E-02   -0.71588E-02  1688   0.109E+00    0.451E-01
DAV:   3    -0.844741330039E+03    0.49425E-02   -0.90923E-03  1592   0.412E-01    0.221E-01
DAV:   4    -0.844740897238E+03    0.43280E-03   -0.14613E-02  1840   0.396E-01    0.137E-01
DAV:   5    -0.844740833594E+03    0.63644E-04   -0.33392E-03  1344   0.183E-01    0.121E-01
DAV:   6    -0.844740732446E+03    0.10115E-03   -0.19778E-03  1544   0.147E-01    0.418E-02
DAV:   7    -0.844740721239E+03    0.11207E-04   -0.36932E-04   792   0.665E-02
   1 F= -.84474072E+03 E0= -.84474072E+03  d E =-.504909E-16  mag=     1.0000

  free  energy   TOTEN  =      -844.74072124 eV
  energy  without entropy=     -844.74072124  energy(sigma->0) =     -844.74072124
```

It has 1 hole more than the nominal charges would give. It started from PET-MAD's structure, with the bonds round one or two ions bent to hold the extra charge, slightly shaken. In 13 steps F fell by 0.41 eV, E0 ended at −844.7407 eV, and the largest force ended at 0.021 eV/Å. The cell's moment is 1.00 μB. The relaxation and the second sampling of k took 26 min of wall time on 16 CPU cores.

Its atoms are N 1, O 2 to 45, Zn 46 to 60, As 61 to 70 and Ag 71 to 80. These are the relaxed atoms nearest to the defect, and any others that moved far or hold much spin, with the moments that VASP found in their spheres.

| Atom | From the defect (Å) | Offset x, y, z (Å) | Moved (Å) | Moment (μB) |
|---|---|---|---|---|
| N1 (the defect's) | 0.00 | 0.00 0.00 0.00 | 0.49 | 0.33 |
| As70 | 1.79 | 1.66 −0.66 −0.08 | 0.19 | 0.00 |
| Zn58 | 1.99 | −1.26 −0.51 1.45 | 0.25 | 0.01 |
| Ag79 | 2.16 | −0.49 1.97 −0.75 | 0.17 | 0.19 |
| Ag80 | 2.21 | −0.64 −0.55 −2.05 | 0.23 | 0.12 |
| O43 | 2.82 | 1.61 −2.23 0.61 | 0.12 | 0.01 |
| O39 | 2.85 | 2.21 −0.69 −1.66 | 0.73 | 0.01 |
| O19 | 2.91 | 2.79 0.34 0.77 | 0.21 | 0.01 |
| O45 | 2.92 | −2.85 0.26 0.56 | 0.03 | 0.00 |
| O38 | 3.21 | −1.18 −2.40 1.79 | 0.08 | 0.05 |
| O44 | 3.43 | −0.87 0.22 3.31 | 0.09 | 0.00 |
| Zn51 | 3.44 | 2.39 2.30 0.91 | 0.06 | 0.00 |
| O23 | 3.45 | 1.20 1.84 2.66 | 0.03 | 0.00 |
| O7 | 3.57 | 0.71 3.45 0.59 | 0.04 | 0.03 |

VASP's levels round the last filled one were these, in eV.

```
 spin component 1
 k-point     1 :       0.2300    0.2700    0.2500
  band No.  band energies     occupation
    300       2.1978      1.00000
    301       2.2774      1.00000
    302       2.3420      1.00000
    303       2.4362      1.00000
    304       2.4429      1.00000
    305       2.5131      1.00000
    306       4.5370      0.00000
    307       5.6238      0.00000
    308       5.7260      0.00000
    309       5.8900      0.00000
    310       6.3520      0.00000
    311       6.4568      0.00000
 spin component 2
 k-point     1 :       0.2300    0.2700    0.2500
  band No.  band energies     occupation
    299       2.2258      1.00000
    300       2.3006      1.00000
    301       2.3646      1.00000
    302       2.4388      1.00000
    303       2.4461      1.00000
    304       2.5614      1.00000
    305       2.8818      0.00000
    306       4.5602      0.00000
    307       5.6377      0.00000
    308       5.7397      0.00000
    309       5.9195      0.00000
    310       6.3644      0.00000
```

The mean potential at the atoms differs from the perfect cell's so that −0.008 eV is added to each, and the perfect cell's highest filled level, 2.411 eV, is taken away. The shares are from VASP's projections on the atoms.

| Spin | Band | Level (eV) | Filling | Atoms spanned | Largest shares |
|---|---|---|---|---|---|
| up | 305 | 0.09 | 1.00 | 5.3 | Ag72 40%, O38 11%, Ag71 8% |
| up | 306 | 2.12 | 0.00 | 69 | Ag77 3%, Ag75 3%, Ag78 3% |
| down | 304 | 0.14 | 1.00 | 6.3 | Ag72 36%, O38 12%, Ag71 6% |
| down | 305 | 0.46 | 0.00 | 5.8 | N1 27%, Ag79 26%, Ag80 17% |

E_defect − E_perfect = −844.7407 − (−845.4959) = 0.755 eV.

With the second sampling of k the same atoms gave this.

```
   1 F= -.84470982E+03 E0= -.84470982E+03  d E =-.215848E-14  mag=     1.0000
```

There the difference is −844.7098 − (−845.4644) = 0.755 eV. The error bar is √(0.001² + 0.000²), which is rounded to 0.01 eV.

Against the pure elements, with E_F = 0, E_f = 0.755 + (−5.676) − (−8.919) = 4.00 ± 0.01 eV. It becomes 4.00 + (0.04) − (0.00) = 4.03 eV when O-rich and 4.00 + (−0.79) − (0.00) = 3.21 eV when O-poor.

##### Charge −1

VASP printed this energy after each step of the relaxation, in eV, and then these last iterations.

```
   1 F= -.84070325E+03 E0= -.84070325E+03  d E =-.977942E-20
   1 F= -.84108908E+03 E0= -.84108908E+03  d E =-.841089E+03
   2 F= -.84148358E+03 E0= -.84148358E+03  d E =-.841484E+03
   3 F= -.84156014E+03 E0= -.84156014E+03  d E =-.841560E+03
   4 F= -.84166460E+03 E0= -.84166460E+03  d E =-.841665E+03
   5 F= -.84169888E+03 E0= -.84169888E+03  d E =-.841699E+03
   6 F= -.84175083E+03 E0= -.84175083E+03  d E =-.841751E+03
   7 F= -.84179549E+03 E0= -.84179549E+03  d E =-.841795E+03
   8 F= -.84182814E+03 E0= -.84182814E+03  d E =-.841828E+03
   9 F= -.84182022E+03 E0= -.84182022E+03  d E =-.841820E+03
  10 F= -.84184582E+03 E0= -.84184582E+03  d E =-.841846E+03
  11 F= -.84185296E+03 E0= -.84185296E+03  d E =-.841853E+03
  12 F= -.84186296E+03 E0= -.84186296E+03  d E =-.841863E+03
  13 F= -.84186419E+03 E0= -.84186419E+03  d E =-.841864E+03
  14 F= -.84186808E+03 E0= -.84186808E+03  d E =-.841868E+03
  15 F= -.84186784E+03 E0= -.84186784E+03  d E =-.841868E+03
  16 F= -.84186925E+03 E0= -.84186925E+03  d E =-.841869E+03
  17 F= -.84186793E+03 E0= -.84186793E+03  d E =-.841868E+03
  18 F= -.84186920E+03 E0= -.84186920E+03  d E =-.841869E+03
   1 F= -.84186861E+03 E0= -.84186861E+03  d E =-.474476E-22

       N       E                     dE             d eps       ncg     rms          rms(c)
...
DAV:   3    -0.841869454343E+03    0.47582E-01   -0.80407E-02   696   0.117E+00    0.491E-01
DAV:   4    -0.841869556116E+03   -0.10177E-03   -0.10821E-01   912   0.977E-01    0.342E-01
DAV:   5    -0.841869390485E+03    0.16563E-03   -0.17805E-02   672   0.418E-01    0.310E-01
DAV:   6    -0.841868834331E+03    0.55615E-03   -0.11480E-02   896   0.328E-01    0.126E-01
DAV:   7    -0.841868612390E+03    0.22194E-03   -0.17292E-03   672   0.131E-01    0.884E-02
DAV:   8    -0.841868607010E+03    0.53800E-05   -0.28518E-04   408   0.111E-01
   1 F= -.84186861E+03 E0= -.84186861E+03  d E =-.474476E-22

  free  energy   TOTEN  =      -841.86860701 eV
  energy  without entropy=     -841.86860701  energy(sigma->0) =     -841.86860701
```

At this charge every ion could keep its nominal one. It started from the perfect crystal's positions, slightly shaken. In 20 steps F fell by 1.17 eV, E0 ended at −841.8686 eV, and the largest force ended at 0.053 eV/Å. Its electrons are even in number, and this run had no unpaired spins. The relaxation and the second sampling of k took 22 min of wall time on 16 CPU cores.

Its atoms are N 1, O 2 to 45, Zn 46 to 60, As 61 to 70 and Ag 71 to 80. These are the relaxed atoms nearest to the defect, and any others that moved far.

| Atom | From the defect (Å) | Offset x, y, z (Å) | Moved (Å) |
|---|---|---|---|
| N1 (the defect's) | 0.00 | 0.00 0.00 0.00 | 0.49 |
| As70 | 1.73 | 1.59 −0.68 −0.09 | 0.19 |
| Zn58 | 1.95 | −1.25 −0.58 1.37 | 0.36 |
| Ag79 | 2.22 | −0.58 1.97 −0.83 | 0.06 |
| Ag80 | 2.22 | −0.73 −0.70 −1.98 | 0.28 |
| O43 | 2.84 | 1.60 −2.26 0.61 | 0.16 |
| O19 | 2.88 | 2.76 0.29 0.79 | 0.21 |
| O39 | 2.90 | 2.29 −0.74 −1.63 | 0.86 |
| O45 | 2.98 | −2.91 0.19 0.59 | 0.06 |
| O38 | 3.29 | −1.23 −2.46 1.81 | 0.08 |
| Zn51 | 3.33 | 2.31 2.22 0.92 | 0.04 |
| O44 | 3.42 | −0.91 0.16 3.29 | 0.13 |
| O23 | 3.45 | 1.16 1.80 2.71 | 0.04 |
| O7 | 3.56 | 0.69 3.44 0.64 | 0.04 |

VASP's levels round the last filled one were these, in eV.

```
 k-point     1 :       0.2300    0.2700    0.2500
  band No.  band energies     occupation
    300       2.2986      2.00000
    301       2.3704      2.00000
    302       2.3797      2.00000
    303       2.4954      2.00000
    304       2.7751      2.00000
    305       2.9165      2.00000
    306       4.5518      0.00000
    307       5.6128      0.00000
    308       5.7198      0.00000
    309       5.9278      0.00000
    310       6.3609      0.00000
    311       6.4566      0.00000
```

The mean potential at the atoms differs from the perfect cell's so that −0.016 eV is added to each, and the perfect cell's highest filled level, 2.411 eV, is taken away. The shares are from VASP's projections on the atoms.

| Band | Level (eV) | Filling | Atoms spanned | Largest shares |
|---|---|---|---|---|
| 304 | 0.35 | 1.00 | 6.4 | Ag80 32%, N1 17%, Ag79 13% |
| 305 | 0.49 | 1.00 | 4.9 | Ag79 36%, N1 22%, Ag80 15% |
| 306 | 2.12 | 0.00 | 68.1 | Ag75 3%, Ag78 3%, Ag71 3% |

VASP's potentials at the atoms were these, in eV.

```
       1 -67.3702       2 -74.7626       3 -75.6579       4 -75.8229       5 -75.9547
       6 -75.6432       7 -76.1322       8 -75.9209       9 -76.0005      10 -76.4395
      11 -74.7286      12 -75.7560      13 -75.8525      14 -76.1133      15 -75.8174
      16 -76.2454      17 -75.9808      18 -75.9698      19 -76.0462      20 -74.7202
      21 -75.6346      22 -75.9413      23 -76.1125      24 -75.9062      25 -76.1181
      26 -75.9688      27 -75.9982      28 -76.4910      29 -74.9635      30 -75.6706
      31 -75.8857      32 -76.2550      33 -75.7074      34 -76.1679      35 -75.9551
      36 -75.8659      37 -76.4594      38 -74.7720      39 -75.3188      40 -75.8724
      41 -76.1977      42 -75.6978      43 -75.8567      44 -75.8911      45 -76.2837
      46 -40.0775      47 -39.9539      48 -39.9641      49 -40.0281      50 -39.8851
      51 -39.8781      52 -40.1370      53 -39.8583      54 -40.1780      55 -40.1236
      56 -39.8936      57 -40.0397      58 -39.9185      59 -39.9660      60 -39.9748
      61 -57.5305      62 -57.7362      63 -57.6177      64 -57.8025      65 -57.6700
      66 -57.7055      67 -57.6000      68 -57.7613      69 -57.5552      70 -57.1287
      71 -78.8257      72 -78.6032      73 -78.7863      74 -78.5601      75 -78.8747
      76 -78.6596      77 -78.8504      78 -78.6803      79 -78.5271      80 -78.7368
```

The point-charge model gives +0.192 eV for the images. Beyond 4.95 Å the 40 far atoms' potentials differ from the model's by −0.046 V, with a scatter of 0.060 V. So E_corr = 0.192 − (−1)(−0.046) = +0.146 eV.

E_defect − E_perfect = −841.8686 − (−845.4959) = 3.627 eV.

With the second sampling of k the same atoms gave this.

```
   1 F= -.84183952E+03 E0= -.84183952E+03  d E =-.419595E-17
```

There the difference is −841.8395 − (−845.4644) = 3.625 eV. The error bar is √(0.002² + 0.060² + 0.001²), which is rounded to 0.06 eV.

Against the pure elements, with E_F = 0, E_f = 3.627 + (0.146) + (−5.676) − (−8.919) + (−1)(1.576) = 5.44 ± 0.06 eV. It becomes 5.44 + (0.04) − (0.00) = 5.48 eV when O-rich and 5.44 + (−0.79) − (0.00) = 4.65 eV when O-poor.

##### Its transition levels

Its lowest states cross where E_F = (5.44 − (4.00))/1 = 1.44 eV, from 0 to −1.

#### The F-on-O substitute, on site O1

##### Charge +1

VASP printed this energy after each step of the relaxation, in eV, and then these last iterations.

```
   1 F= -.84641914E+03 E0= -.84641914E+03  d E =-.227355E-31
   1 F= -.84706643E+03 E0= -.84706643E+03  d E =-.847066E+03
   2 F= -.84719287E+03 E0= -.84719287E+03  d E =-.847193E+03
   3 F= -.84734194E+03 E0= -.84734194E+03  d E =-.847342E+03
   4 F= -.84737821E+03 E0= -.84737821E+03  d E =-.847378E+03
   5 F= -.84739966E+03 E0= -.84739966E+03  d E =-.847400E+03
   6 F= -.84740496E+03 E0= -.84740496E+03  d E =-.847405E+03
   7 F= -.84741388E+03 E0= -.84741388E+03  d E =-.847414E+03
   8 F= -.84741477E+03 E0= -.84741477E+03  d E =-.847415E+03
   9 F= -.84741777E+03 E0= -.84741777E+03  d E =-.847418E+03
  10 F= -.84741807E+03 E0= -.84741807E+03  d E =-.847418E+03
  11 F= -.84741926E+03 E0= -.84741926E+03  d E =-.847419E+03
  12 F= -.84741955E+03 E0= -.84741955E+03  d E =-.847420E+03
  13 F= -.84742029E+03 E0= -.84742029E+03  d E =-.847420E+03
  14 F= -.84742000E+03 E0= -.84742000E+03  d E =-.847420E+03
  15 F= -.84742067E+03 E0= -.84742067E+03  d E =-.847421E+03
   1 F= -.84742071E+03 E0= -.84742071E+03  d E =-.142154E-11

       N       E                     dE             d eps       ncg     rms          rms(c)
...
DAV:   5    -0.847422027746E+03   -0.95007E-03   -0.23680E-02   672   0.417E-01    0.324E-01
DAV:   6    -0.847421005829E+03    0.10219E-02   -0.71508E-03   920   0.310E-01    0.138E-01
DAV:   7    -0.847420692225E+03    0.31360E-03   -0.21587E-03   672   0.139E-01    0.686E-02
DAV:   8    -0.847420928607E+03   -0.23638E-03   -0.24765E-03   840   0.208E-01    0.118E-01
DAV:   9    -0.847420686369E+03    0.24224E-03   -0.52612E-04   416   0.137E-01    0.711E-02
DAV:  10    -0.847420707092E+03   -0.20724E-04   -0.76775E-04   488   0.628E-02
   1 F= -.84742071E+03 E0= -.84742071E+03  d E =-.142154E-11

  free  energy   TOTEN  =      -847.42070709 eV
  energy  without entropy=     -847.42070709  energy(sigma->0) =     -847.42070709
```

At this charge every ion could keep its nominal one. It started from the perfect crystal's positions, slightly shaken. In 17 steps F fell by 1.00 eV, E0 ended at −847.4207 eV, and the largest force ended at 0.048 eV/Å. Its electrons are even in number, and this run had no unpaired spins. The relaxation and the second sampling of k took 22 min of wall time on 16 CPU cores.

Its atoms are O 1 to 44, F 45, Zn 46 to 60, As 61 to 70 and Ag 71 to 80. These are the relaxed atoms nearest to the defect, and any others that moved far.

| Atom | From the defect (Å) | Offset x, y, z (Å) | Moved (Å) |
|---|---|---|---|
| F45 (the defect's) | 0.00 | 0.00 0.00 0.00 | 0.07 |
| Zn58 | 2.04 | −0.25 2.02 −0.05 | 0.24 |
| Zn57 | 2.07 | −1.39 −1.18 −0.98 | 0.17 |
| Zn59 | 2.07 | 1.85 −0.15 0.93 | 0.20 |
| O41 | 2.84 | 2.65 0.08 −1.04 | 0.16 |
| O39 | 2.88 | −2.32 −1.47 0.86 | 0.10 |
| O2 | 2.88 | 0.96 −0.35 2.69 | 0.18 |
| O30 | 2.99 | −0.74 −0.62 −2.83 | 0.05 |
| Ag72 | 3.02 | −1.46 0.05 2.64 | 0.45 |
| O42 | 3.05 | 1.25 2.47 −1.28 | 0.09 |
| O43 | 3.06 | 0.37 2.52 1.71 | 0.15 |
| O24 | 3.13 | −2.90 0.13 −1.19 | 0.03 |
| O40 | 3.32 | −2.72 1.47 1.19 | 0.05 |
| Ag77 | 3.34 | 1.49 −1.31 −2.68 | 0.08 |

VASP's levels round the last filled one were these, in eV.

```
 k-point     1 :       0.2300    0.2700    0.2500
  band No.  band energies     occupation
    300       2.1855      2.00000
    301       2.2611      2.00000
    302       2.3979      2.00000
    303       2.4465      2.00000
    304       2.4720      2.00000
    305       2.5232      2.00000
    306       4.4202      0.00000
    307       5.5219      0.00000
    308       5.6204      0.00000
    309       5.7612      0.00000
    310       6.2765      0.00000
    311       6.3765      0.00000
```

The mean potential at the atoms differs from the perfect cell's so that +0.011 eV is added to each, and the perfect cell's highest filled level, 2.411 eV, is taken away. The shares are from VASP's projections on the atoms.

| Band | Level (eV) | Filling | Atoms spanned | Largest shares |
|---|---|---|---|---|
| 305 | 0.12 | 1.00 | 3.7 | Ag80 47%, O28 20%, O37 7% |
| 306 | 2.02 | 0.00 | 69.6 | Ag71 3%, Ag72 3%, Ag73 3% |

VASP's potentials at the atoms were these, in eV.

```
       1 -74.7181       2 -75.8309       3 -75.8698       4 -76.0820       5 -75.7802
       6 -76.1183       7 -75.9760       8 -75.9486       9 -76.4029      10 -74.7597
      11 -75.6594      12 -75.8793      13 -76.1569      14 -75.9003      15 -76.1871
      16 -75.9685      17 -75.9256      18 -76.4078      19 -74.7294      20 -75.7048
      21 -75.8941      22 -76.1651      23 -75.7480      24 -76.3084      25 -76.0005
      26 -75.9126      27 -76.4762      28 -74.6676      29 -75.6383      30 -75.9559
      31 -76.0857      32 -75.7643      33 -76.1001      34 -75.9211      35 -75.8899
      36 -76.4708      37 -75.6366      38 -75.8655      39 -76.2225      40 -75.8505
      41 -76.2193      42 -75.9938      43 -76.2016      44 -76.5796      45 -81.3850
      46 -40.0177      47 -39.8082      48 -39.9378      49 -40.0017      50 -39.8195
      51 -39.9347      52 -40.0167      53 -39.9121      54 -39.9138      55 -39.9484
      56 -39.7797      57 -40.4799      58 -40.6571      59 -40.3243      60 -39.9462
      61 -57.5254      62 -57.7680      63 -57.6502      64 -57.7197      65 -57.5592
      66 -57.7811      67 -57.5644      68 -57.6549      69 -57.5453      70 -57.7100
      71 -78.7826      72 -78.7056      73 -78.7639      74 -78.5556      75 -78.6698
      76 -78.6361      77 -78.6865      78 -78.5121      79 -78.6735      80 -78.4763
```

The point-charge model gives +0.192 eV for the images. Beyond 4.95 Å the 37 far atoms' potentials differ from the model's by +0.032 V, with a scatter of 0.038 V. So E_corr = 0.192 − (+1)(0.032) = +0.160 eV.

E_defect − E_perfect = −847.4207 − (−845.4959) = −1.925 eV.

With the second sampling of k the same atoms gave this.

```
   1 F= -.84738892E+03 E0= -.84738892E+03  d E =-.608752E-20
```

There the difference is −847.3889 − (−845.4644) = −1.925 eV. The error bar is √(0.000² + 0.038² + 0.001²), which is rounded to 0.04 eV.

Against the pure elements, with E_F = 0, E_f = −1.925 + (0.160) + (−5.676) − (−2.857) + (+1)(1.576) = −3.01 ± 0.04 eV. It becomes −3.01 + (0.04) − (−2.13) = −0.84 eV when O-rich and −3.01 + (−0.79) − (−2.60) = −1.19 eV when O-poor.

##### Charge 0

VASP printed this energy after each step of the relaxation, in eV, and then these last iterations.

```
   1 F= -.84249665E+03 E0= -.84249407E+03  d E =-.516392E-02  mag=     0.7601
   1 F= -.84247935E+03 E0= -.84247716E+03  d E =-.842479E+03  mag=     0.8309
   2 F= -.84292508E+03 E0= -.84292293E+03  d E =-.842925E+03  mag=     0.8358
   3 F= -.84294155E+03 E0= -.84293933E+03  d E =-.842942E+03  mag=     0.8282
   4 F= -.84300781E+03 E0= -.84300558E+03  d E =-.843008E+03  mag=     0.8275
   5 F= -.84300373E+03 E0= -.84300152E+03  d E =-.843004E+03  mag=     0.8288
   6 F= -.84301987E+03 E0= -.84301766E+03  d E =-.843020E+03  mag=     0.8287
   7 F= -.84302062E+03 E0= -.84301841E+03  d E =-.843021E+03  mag=     0.8281
   8 F= -.84302361E+03 E0= -.84302139E+03  d E =-.843024E+03  mag=     0.8278
   9 F= -.84302326E+03 E0= -.84302104E+03  d E =-.843023E+03  mag=     0.8276
  10 F= -.84302038E+03 E0= -.84301816E+03  d E =-.843020E+03  mag=     0.8279
  11 F= -.84302493E+03 E0= -.84302271E+03  d E =-.843025E+03  mag=     0.8281
  12 F= -.84299983E+03 E0= -.84299759E+03  d E =-.843000E+03  mag=     0.8254
  13 F= -.84302691E+03 E0= -.84302467E+03  d E =-.843027E+03  mag=     0.8257
  14 F= -.84302589E+03 E0= -.84302366E+03  d E =-.843026E+03  mag=     0.8266
  15 F= -.84291148E+03 E0= -.84290922E+03  d E =-.842911E+03  mag=     0.8238
   1 F= -.84302743E+03 E0= -.84302520E+03  d E =-.445067E-02  mag=     0.8272

       N       E                     dE             d eps       ncg     rms          rms(c)
DAV:   1    -0.843027413620E+03   -0.84303E+03   -0.18374E-04   720   0.489E-02    0.273E-02
DAV:   2    -0.843027422032E+03   -0.84116E-05   -0.79225E-05   720   0.262E-02    0.214E-02
DAV:   3    -0.843027425274E+03   -0.32415E-05   -0.20062E-05   688   0.108E-02
   1 F= -.84302743E+03 E0= -.84302520E+03  d E =-.445067E-02  mag=     0.8272

  free  energy   TOTEN  =      -843.02742527 eV
  energy  without entropy=     -843.02297461  energy(sigma->0) =     -843.02519994
```

It started from PET-MAD's structure, with the bonds round one or two ions bent to hold the extra charge, slightly shaken. In 17 steps F fell by 0.53 eV, E0 ended at −843.0252 eV, and the largest force ended at 0.069 eV/Å. The cell's moment is 0.83 μB. The relaxation and the second sampling of k took 61 min of wall time on 16 CPU cores.

Its atoms are O 1 to 44, F 45, Zn 46 to 60, As 61 to 70 and Ag 71 to 80. These are the relaxed atoms nearest to the defect, and any others that moved far or hold much spin, with the moments that VASP found in their spheres.

| Atom | From the defect (Å) | Offset x, y, z (Å) | Moved (Å) | Moment (μB) |
|---|---|---|---|---|
| F45 (the defect's) | 0.00 | 0.00 0.00 0.00 | 0.07 | 0.00 |
| Zn58 | 2.04 | −0.25 2.02 −0.04 | 0.24 | 0.01 |
| Zn57 | 2.07 | −1.39 −1.17 −0.99 | 0.16 | 0.01 |
| Zn59 | 2.08 | 1.85 −0.14 0.93 | 0.20 | 0.01 |
| O41 | 2.84 | 2.64 0.08 −1.04 | 0.16 | 0.01 |
| O39 | 2.87 | −2.32 −1.46 0.85 | 0.11 | 0.01 |
| O2 | 2.87 | 0.95 −0.34 2.69 | 0.18 | 0.01 |
| O30 | 2.98 | −0.73 −0.60 −2.83 | 0.06 | 0.01 |
| Ag72 | 3.03 | −1.48 0.05 2.65 | 0.46 | 0.01 |
| O42 | 3.05 | 1.25 2.47 −1.27 | 0.10 | 0.01 |
| O43 | 3.08 | 0.37 2.53 1.72 | 0.16 | 0.01 |
| O24 | 3.14 | −2.90 0.13 −1.20 | 0.03 | 0.01 |
| O40 | 3.32 | −2.73 1.47 1.19 | 0.05 | 0.01 |
| Ag77 | 3.33 | 1.49 −1.31 −2.67 | 0.08 | 0.01 |

VASP's levels round the last filled one were these, in eV.

```
 spin component 1
 k-point     1 :       0.2300    0.2700    0.2500
  band No.  band energies     occupation
    301       2.2568      1.00000
    302       2.3743      1.00000
    303       2.4274      1.00000
    304       2.4542      1.00000
    305       2.5009      1.00000
    306       4.3760      0.91372
    307       5.4783      0.00000
    308       5.5809      0.00000
    309       5.7190      0.00000
    310       6.2378      0.00000
    311       6.3385      0.00000
    312       6.4330      0.00000
 spin component 2
 k-point     1 :       0.2300    0.2700    0.2500
  band No.  band energies     occupation
    300       2.1919      1.00000
    301       2.2646      1.00000
    302       2.3856      1.00000
    303       2.4383      1.00000
    304       2.4645      1.00000
    305       2.5112      1.00000
    306       4.4146      0.08628
    307       5.5160      0.00000
    308       5.6161      0.00000
    309       5.7556      0.00000
    310       6.2701      0.00000
    311       6.3744      0.00000
```

The mean potential at the atoms differs from the perfect cell's so that +0.002 eV is added to each, and the perfect cell's highest filled level, 2.411 eV, is taken away. The shares are from VASP's projections on the atoms.

| Spin | Band | Level (eV) | Filling | Atoms spanned | Largest shares |
|---|---|---|---|---|---|
| up | 306 | 1.97 | 0.91 | 69.9 | Ag71 3%, Ag72 3%, Ag73 3% |
| up | 307 | 3.07 | 0.00 | 59.5 | Ag73 4%, Ag76 4%, Ag79 4% |
| down | 305 | 0.10 | 1.00 | 3.7 | Ag80 47%, O28 20%, O37 7% |
| down | 306 | 2.01 | 0.09 | 69.9 | Ag71 3%, Ag72 3%, Ag73 3% |

The orbital that holds the electron, or part of it, spans 69.9 atoms and lies near the conduction band's edge, so the electron has gone to the band. From this start the defect doesn't localise that carrier, so this isn't counted as a charge state of its own. The carrier is taken as free, which leaves out any weaker binding.

##### Its transition levels

Only charge +1 counts as a state of its own, so no level is found.

#### The H interstitial, from void 2

##### Charge +1

VASP printed this energy after each step of the relaxation, in eV, and then these last iterations.

```
   1 F= -.85297506E+03 E0= -.85297506E+03  d E =-.585229E-34
   1 F= -.85293983E+03 E0= -.85293983E+03  d E =-.852940E+03
   2 F= -.85311652E+03 E0= -.85311652E+03  d E =-.853117E+03
   3 F= -.85312796E+03 E0= -.85312796E+03  d E =-.853128E+03
   4 F= -.85318285E+03 E0= -.85318285E+03  d E =-.853183E+03
   5 F= -.85318244E+03 E0= -.85318244E+03  d E =-.853182E+03
   6 F= -.85319577E+03 E0= -.85319577E+03  d E =-.853196E+03
   7 F= -.85319612E+03 E0= -.85319612E+03  d E =-.853196E+03
   8 F= -.85319894E+03 E0= -.85319894E+03  d E =-.853199E+03
   9 F= -.85319931E+03 E0= -.85319931E+03  d E =-.853199E+03
  10 F= -.85320035E+03 E0= -.85320035E+03  d E =-.853200E+03
   1 F= -.85320002E+03 E0= -.85320002E+03  d E =-.826693E-24
   1 F= -.85319877E+03 E0= -.85319877E+03  d E =-.739817E-24

       N       E                     dE             d eps       ncg     rms          rms(c)
...
DAV:   5    -0.853202254497E+03   -0.52240E-03   -0.70402E-02   672   0.775E-01    0.629E-01
DAV:   6    -0.853199632699E+03    0.26218E-02   -0.37762E-02   936   0.637E-01    0.280E-01
DAV:   7    -0.853198971693E+03    0.66101E-03   -0.59109E-03   672   0.208E-01    0.197E-01
DAV:   8    -0.853198968768E+03    0.29251E-05   -0.17978E-03   704   0.296E-01    0.133E-01
DAV:   9    -0.853198775387E+03    0.19338E-03   -0.17259E-03   736   0.133E-01    0.855E-02
DAV:  10    -0.853198765122E+03    0.10265E-04   -0.96946E-04   584   0.788E-02
   1 F= -.85319877E+03 E0= -.85319877E+03  d E =-.739817E-24

  free  energy   TOTEN  =      -853.19876512 eV
  energy  without entropy=     -853.19876512  energy(sigma->0) =     -853.19876512
```

At this charge every ion could keep its nominal one. It started from PET-MAD's structure, slightly shaken. In 13 steps F fell by 0.22 eV, E0 ended at −853.1988 eV, and the largest force ended at 0.094 eV/Å. Its electrons are even in number, and this run had no unpaired spins. The relaxation and the second sampling of k took 15 min of wall time on 16 CPU cores.

Its atoms are H 1, O 2 to 46, Zn 47 to 61, As 62 to 71 and Ag 72 to 81. These are the relaxed atoms nearest to the defect, and any others that moved far.

| Atom | From the defect (Å) | Offset x, y, z (Å) | Moved (Å) |
|---|---|---|---|
| H1 (the defect's) | 0.00 | 0.00 0.00 0.00 |  |
| O38 | 0.98 | −0.53 −0.01 0.83 | 0.25 |
| O43 | 2.03 | 2.03 0.10 −0.14 | 0.09 |
| Zn60 | 2.29 | 1.11 −0.17 2.00 | 0.23 |
| O31 | 2.33 | −1.34 −0.64 −1.79 | 0.08 |
| Zn58 | 2.35 | −2.03 −1.19 0.09 | 0.18 |
| Zn59 | 2.37 | −0.90 1.98 0.94 | 0.18 |
| Ag78 | 2.43 | 0.90 −1.39 −1.78 | 0.23 |
| O44 | 2.57 | 0.63 2.47 −0.31 | 0.08 |
| As71 | 2.78 | 2.07 1.68 −0.78 | 0.04 |
| O37 | 3.41 | −1.43 −3.08 −0.25 | 0.03 |
| O35 | 3.50 | 1.45 −3.17 −0.32 | 0.02 |
| O46 | 3.51 | −2.25 2.68 −0.26 | 0.03 |
| Ag81 | 3.53 | −0.19 1.93 −2.95 | 0.02 |
| Ag73 | 4.33 | −2.18 0.06 3.73 | 0.57 |

VASP's levels round the last filled one were these, in eV.

```
 k-point     1 :       0.2300    0.2700    0.2500
  band No.  band energies     occupation
    300       2.2096      2.00000
    301       2.2996      2.00000
    302       2.4434      2.00000
    303       2.4717      2.00000
    304       2.4913      2.00000
    305       2.5268      2.00000
    306       4.4638      0.00000
    307       5.5583      0.00000
    308       5.6596      0.00000
    309       5.8054      0.00000
    310       6.3108      0.00000
    311       6.3962      0.00000
```

The mean potential at the atoms differs from the perfect cell's so that +0.001 eV is added to each, and the perfect cell's highest filled level, 2.411 eV, is taken away. The shares are from VASP's projections on the atoms.

| Band | Level (eV) | Filling | Atoms spanned | Largest shares |
|---|---|---|---|---|
| 305 | 0.12 | 1.00 | 4.1 | Ag81 44%, O29 20%, O39 7% |
| 306 | 2.05 | 0.00 | 69.6 | Ag73 3%, Ag72 3%, Ag74 3% |

VASP's potentials at the atoms were these, in eV.

```
       1 -38.9461       2 -74.6495       3 -75.8489       4 -75.8050       5 -76.0583
       6 -75.7693       7 -76.0925       8 -75.8936       9 -75.9130      10 -76.4125
      11 -74.7060      12 -75.6220      13 -75.8486      14 -76.1051      15 -75.8915
      16 -76.1349      17 -75.9362      18 -75.9231      19 -76.4002      20 -74.7591
      21 -75.6555      22 -75.8727      23 -76.1343      24 -75.6810      25 -76.2243
      26 -75.9301      27 -75.9237      28 -76.4474      29 -74.6568      30 -75.6694
      31 -75.8543      32 -76.0597      33 -75.7221      34 -76.1159      35 -75.9450
      36 -75.8553      37 -76.4099      38 -76.7433      39 -75.5484      40 -75.8812
      41 -76.2100      42 -75.8257      43 -76.0973      44 -75.8993      45 -76.1219
      46 -76.4879      47 -39.9624      48 -39.7376      49 -39.9056      50 -39.9832
      51 -39.7794      52 -39.9186      53 -39.9847      54 -39.9135      55 -39.9019
      56 -39.9284      57 -39.7586      58 -40.2929      59 -40.5001      60 -40.2008
      61 -39.8969      62 -57.5017      63 -57.7271      64 -57.6125      65 -57.6690
      66 -57.5007      67 -57.7161      68 -57.5548      69 -57.6771      70 -57.5233
      71 -57.6357      72 -78.7217      73 -78.7048      74 -78.7196      75 -78.5282
      76 -78.6769      77 -78.5726      78 -78.8241      79 -78.5558      80 -78.6236
      81 -78.4721
```

The point-charge model gives +0.192 eV for the images. Beyond 4.95 Å the 41 far atoms' potentials differ from the model's by +0.009 V, with a scatter of 0.036 V. So E_corr = 0.192 − (+1)(0.009) = +0.183 eV.

E_defect − E_perfect = −853.1988 − (−845.4959) = −7.703 eV.

With the second sampling of k the same atoms gave this.

```
   1 F= -.85316926E+03 E0= -.85316926E+03  d E =-.946951E-20
```

There the difference is −853.1693 − (−845.4644) = −7.705 eV. The error bar is √(0.002² + 0.036² + 0.005²), which is rounded to 0.04 eV.

Against the pure elements, with E_F = 0, E_f = −7.703 + (0.183) − (−3.410) + (+1)(1.576) = −2.53 ± 0.04 eV. It becomes −2.53 − (−1.64) = −0.90 eV when O-rich and −2.53 − (−1.23) = −1.31 eV when O-poor.

##### Charge 0

VASP printed this energy after each step of the relaxation, in eV, and then these last iterations.

```
   1 F= -.84835094E+03 E0= -.84834869E+03  d E =-.449590E-02  mag=     0.8221
   1 F= -.84849779E+03 E0= -.84849564E+03  d E =-.848498E+03  mag=     0.8358
   2 F= -.84869963E+03 E0= -.84869745E+03  d E =-.848700E+03  mag=     0.8322
   3 F= -.84869815E+03 E0= -.84869596E+03  d E =-.848698E+03  mag=     0.8312
   4 F= -.84875039E+03 E0= -.84874820E+03  d E =-.848750E+03  mag=     0.8309
   5 F= -.84874929E+03 E0= -.84874710E+03  d E =-.848749E+03  mag=     0.8308
   6 F= -.84875981E+03 E0= -.84875762E+03  d E =-.848760E+03  mag=     0.8305
   7 F= -.84875983E+03 E0= -.84875764E+03  d E =-.848760E+03  mag=     0.8305
   8 F= -.84876225E+03 E0= -.84876006E+03  d E =-.848762E+03  mag=     0.8303
   9 F= -.84876233E+03 E0= -.84876013E+03  d E =-.848762E+03  mag=     0.8303
  10 F= -.84876303E+03 E0= -.84876083E+03  d E =-.848763E+03  mag=     0.8301
  11 F= -.84876286E+03 E0= -.84876066E+03  d E =-.848763E+03  mag=     0.8302
  12 F= -.84876345E+03 E0= -.84876125E+03  d E =-.848763E+03  mag=     0.8302
  13 F= -.84876358E+03 E0= -.84876138E+03  d E =-.848764E+03  mag=     0.8300
   1 F= -.84876323E+03 E0= -.84876103E+03  d E =-.440554E-02  mag=     0.8298

       N       E                     dE             d eps       ncg     rms          rms(c)
...
DAV:   3    -0.848765277374E+03    0.74049E-01   -0.13429E-01  1456   0.160E+00    0.752E-01
DAV:   4    -0.848765097930E+03    0.17944E-03   -0.20141E-01  1840   0.149E+00    0.480E-01
DAV:   5    -0.848765116389E+03   -0.18460E-04   -0.38657E-02  1344   0.591E-01    0.466E-01
DAV:   6    -0.848763625110E+03    0.14913E-02   -0.21546E-02  1832   0.474E-01    0.192E-01
DAV:   7    -0.848763247834E+03    0.37728E-03   -0.33509E-03  1344   0.171E-01    0.131E-01
DAV:   8    -0.848763233284E+03    0.14550E-04   -0.83595E-04  1104   0.196E-01
   1 F= -.84876323E+03 E0= -.84876103E+03  d E =-.440554E-02  mag=     0.8298

  free  energy   TOTEN  =      -848.76323328 eV
  energy  without entropy=     -848.75882774  energy(sigma->0) =     -848.76103051
```

It started from PET-MAD's structure, with the bonds round one or two ions bent to hold the extra charge, slightly shaken. In 15 steps F fell by 0.41 eV, E0 ended at −848.7610 eV, and the largest force ended at 0.122 eV/Å. The cell's moment is 0.83 μB. The relaxation and the second sampling of k took 26 min of wall time on 16 CPU cores.

Its atoms are H 1, O 2 to 46, Zn 47 to 61, As 62 to 71 and Ag 72 to 81. These are the relaxed atoms nearest to the defect, and any others that moved far or hold much spin, with the moments that VASP found in their spheres.

| Atom | From the defect (Å) | Offset x, y, z (Å) | Moved (Å) | Moment (μB) |
|---|---|---|---|---|
| H1 (the defect's) | 0.00 | 0.00 0.00 0.00 |  | 0.00 |
| O38 | 0.98 | −0.52 −0.02 0.83 | 0.26 | 0.00 |
| O43 | 2.04 | 2.04 0.10 −0.12 | 0.08 | 0.01 |
| Zn60 | 2.30 | 1.12 −0.16 2.00 | 0.22 | 0.01 |
| O31 | 2.32 | −1.34 −0.63 −1.79 | 0.08 | 0.01 |
| Zn58 | 2.35 | −2.03 −1.18 0.09 | 0.18 | 0.01 |
| Zn59 | 2.37 | −0.90 1.97 0.95 | 0.17 | 0.01 |
| Ag78 | 2.42 | 0.90 −1.38 −1.76 | 0.22 | 0.01 |
| O44 | 2.56 | 0.63 2.46 −0.30 | 0.09 | 0.01 |
| As71 | 2.79 | 2.08 1.69 −0.77 | 0.03 | 0.00 |
| O37 | 3.40 | −1.43 −3.08 −0.24 | 0.03 | 0.01 |
| O35 | 3.50 | 1.44 −3.17 −0.29 | 0.01 | 0.01 |
| O46 | 3.50 | −2.24 2.68 −0.26 | 0.03 | 0.01 |
| Ag81 | 3.51 | −0.20 1.93 −2.92 | 0.02 | 0.01 |
| Ag73 | 4.33 | −2.18 0.05 3.74 | 0.57 | 0.01 |

VASP's levels round the last filled one were these, in eV.

```
 spin component 1
 k-point     1 :       0.2300    0.2700    0.2500
  band No.  band energies     occupation
    301       2.2888      1.00000
    302       2.4253      1.00000
    303       2.4514      1.00000
    304       2.4718      1.00000
    305       2.5031      1.00000
    306       4.4193      0.91489
    307       5.5167      0.00000
    308       5.6204      0.00000
    309       5.7625      0.00000
    310       6.2735      0.00000
    311       6.3608      0.00000
    312       6.4588      0.00000
 spin component 2
 k-point     1 :       0.2300    0.2700    0.2500
  band No.  band energies     occupation
    300       2.2268      1.00000
    301       2.2968      1.00000
    302       2.4363      1.00000
    303       2.4625      1.00000
    304       2.4828      1.00000
    305       2.5138      1.00000
    306       4.4581      0.08511
    307       5.5549      0.00000
    308       5.6559      0.00000
    309       5.7993      0.00000
    310       6.3059      0.00000
    311       6.3971      0.00000
```

The mean potential at the atoms differs from the perfect cell's so that −0.009 eV is added to each, and the perfect cell's highest filled level, 2.411 eV, is taken away. The shares are from VASP's projections on the atoms.

| Spin | Band | Level (eV) | Filling | Atoms spanned | Largest shares |
|---|---|---|---|---|---|
| up | 306 | 2.00 | 0.91 | 69.5 | Ag78 3%, Ag73 3%, Ag74 3% |
| up | 307 | 3.10 | 0.00 | 58.5 | Ag73 4%, Ag76 4%, Ag72 4% |
| down | 305 | 0.09 | 1.00 | 4.2 | Ag81 43%, O29 21%, O39 7% |
| down | 306 | 2.04 | 0.09 | 69.6 | Ag73 3%, Ag72 3%, Ag74 3% |

The orbital that holds the electron, or part of it, spans 69.5 atoms and lies near the conduction band's edge, so the electron has gone to the band. From this start the defect doesn't localise that carrier, so this isn't counted as a charge state of its own. The carrier is taken as free, which leaves out any weaker binding.

##### Charge −1, started in void 2, away from the host's anions

VASP printed this energy after each step of the relaxation, in eV, and then these last iterations.

```
   1 F= -.84215035E+03 E0= -.84215035E+03  d E =-.544294E-27
   1 F= -.84308875E+03 E0= -.84308875E+03  d E =-.843089E+03
   2 F= -.84349765E+03 E0= -.84349765E+03  d E =-.843498E+03
   3 F= -.84363681E+03 E0= -.84363681E+03  d E =-.843637E+03
   4 F= -.84351049E+03 E0= -.84351049E+03  d E =-.843510E+03
   5 F= -.84386813E+03 E0= -.84386813E+03  d E =-.843868E+03
   6 F= -.84387029E+03 E0= -.84387029E+03  d E =-.843870E+03
   7 F= -.84392292E+03 E0= -.84392292E+03  d E =-.843923E+03
   8 F= -.84393269E+03 E0= -.84393269E+03  d E =-.843933E+03
   9 F= -.84395317E+03 E0= -.84395317E+03  d E =-.843953E+03
  10 F= -.84395889E+03 E0= -.84395889E+03  d E =-.843959E+03
  11 F= -.84396971E+03 E0= -.84396971E+03  d E =-.843970E+03
  12 F= -.84397035E+03 E0= -.84397035E+03  d E =-.843970E+03
  13 F= -.84397711E+03 E0= -.84397711E+03  d E =-.843977E+03
  14 F= -.84397741E+03 E0= -.84397741E+03  d E =-.843977E+03
  15 F= -.84397952E+03 E0= -.84397952E+03  d E =-.843980E+03
  16 F= -.84398002E+03 E0= -.84398002E+03  d E =-.843980E+03
  17 F= -.84398101E+03 E0= -.84398101E+03  d E =-.843981E+03
  18 F= -.84398091E+03 E0= -.84398091E+03  d E =-.843981E+03
   1 F= -.84398210E+03 E0= -.84398210E+03  d E =-.301721E-21

       N       E                     dE             d eps       ncg     rms          rms(c)
...
DAV:   3    -0.843983211606E+03    0.13500E-01   -0.28221E-02   696   0.680E-01    0.456E-01
DAV:   4    -0.843982565131E+03    0.64647E-03   -0.59338E-02   936   0.867E-01    0.268E-01
DAV:   5    -0.843982998573E+03   -0.43344E-03   -0.17658E-02   672   0.362E-01    0.293E-01
DAV:   6    -0.843982085973E+03    0.91260E-03   -0.75950E-03   904   0.288E-01    0.104E-01
DAV:   7    -0.843982038411E+03    0.47561E-04   -0.17246E-03   672   0.109E-01    0.636E-02
DAV:   8    -0.843982101340E+03   -0.62928E-04   -0.58088E-04   448   0.119E-01
   1 F= -.84398210E+03 E0= -.84398210E+03  d E =-.301721E-21

  free  energy   TOTEN  =      -843.98210134 eV
  energy  without entropy=     -843.98210134  energy(sigma->0) =     -843.98210134
```

It has 2 electrons more than the nominal charges would give. It started from the perfect crystal's positions, slightly shaken. In 20 steps F fell by 1.83 eV, E0 ended at −843.9821 eV, and the largest force ended at 0.052 eV/Å. Its electrons are even in number, and this run had no unpaired spins. The relaxation and the second sampling of k took 14 min of wall time on 16 CPU cores.

Its atoms are H 1, O 2 to 46, Zn 47 to 61, As 62 to 71 and Ag 72 to 81. These are the relaxed atoms nearest to the defect, and any others that moved far.

| Atom | From the defect (Å) | Offset x, y, z (Å) | Moved (Å) |
|---|---|---|---|
| H1 (the defect's) | 0.00 | 0.00 0.00 0.00 |  |
| Ag81 | 1.71 | 0.29 0.82 −1.47 | 0.29 |
| Ag78 | 1.92 | 0.92 −1.67 −0.22 | 0.52 |
| Zn59 | 2.33 | −0.29 0.97 2.10 | 0.25 |
| O31 | 2.56 | −1.63 −1.93 −0.41 | 0.75 |
| O44 | 2.59 | 1.28 1.87 1.26 | 0.34 |
| O38 | 2.69 | −0.22 −0.89 2.53 | 0.05 |
| As71 | 2.89 | 2.63 0.98 0.70 | 0.22 |
| O46 | 2.89 | −1.86 1.82 1.27 | 0.08 |
| Zn58 | 2.96 | −1.52 −1.96 1.61 | 0.06 |
| O43 | 2.96 | 2.58 −0.61 1.33 | 0.16 |
| O39 | 3.18 | 2.86 1.02 −0.95 | 0.48 |
| O32 | 3.19 | −1.19 −0.56 −2.90 | 0.16 |
| As66 | 3.35 | −1.77 −1.95 −2.07 | 0.30 |
| Ag79 | 4.59 | 0.80 −4.29 −1.41 | 0.36 |
| O9 | 4.67 | −3.43 −2.03 −2.43 | 0.33 |

VASP's levels round the last filled one were these, in eV.

```
 k-point     1 :       0.2300    0.2700    0.2500
  band No.  band energies     occupation
    301       2.1813      2.00000
    302       2.3665      2.00000
    303       2.3835      2.00000
    304       2.4031      2.00000
    305       2.4214      2.00000
    306       3.3279      2.00000
    307       4.6788      0.00000
    308       5.6021      0.00000
    309       5.7030      0.00000
    310       5.9585      0.00000
    311       6.3452      0.00000
    312       6.3963      0.00000
```

The mean potential at the atoms differs from the perfect cell's so that −0.015 eV is added to each, and the perfect cell's highest filled level, 2.411 eV, is taken away. The shares are from VASP's projections on the atoms.

| Band | Level (eV) | Filling | Atoms spanned | Largest shares |
|---|---|---|---|---|
| 306 | 0.90 | 1.00 | 6.4 | Ag81 33%, Ag78 18%, H1 8% |
| 307 | 2.25 | 0.00 | 66 | Ag72 3%, Ag74 3%, Ag76 3% |

VASP's potentials at the atoms were these, in eV.

```
       1 -34.0459       2 -74.7543       3 -75.5552       4 -75.8914       5 -76.1341
       6 -75.7140       7 -76.1163       8 -75.9965       9 -75.7098      10 -76.4691
      11 -74.6617      12 -75.6220      13 -75.8310      14 -76.1152      15 -75.7330
      16 -76.1117      17 -75.8807      18 -75.9421      19 -76.2314      20 -74.6436
      21 -75.7375      22 -75.8472      23 -76.0312      24 -75.7772      25 -76.0916
      26 -76.0103      27 -76.0303      28 -76.4778      29 -75.1242      30 -75.6729
      31 -75.4288      32 -76.0285      33 -75.7646      34 -76.2226      35 -75.9209
      36 -75.9278      37 -76.3532      38 -74.8661      39 -75.4437      40 -75.8778
      41 -76.1631      42 -75.7533      43 -76.0183      44 -75.9058      45 -75.8435
      46 -76.4511      47 -39.9846      48 -39.9112      49 -40.0149      50 -39.9554
      51 -39.8388      52 -39.9097      53 -40.1577      54 -39.8081      55 -40.1548
      56 -40.1342      57 -40.0353      58 -40.0929      59 -40.1519      60 -39.9179
      61 -39.9862      62 -57.5663      63 -57.7506      64 -57.5575      65 -57.6888
      66 -57.4124      67 -57.7571      68 -57.5901      69 -57.7698      70 -57.6278
      71 -57.6275      72 -78.8054      73 -78.5871      74 -78.6786      75 -78.5479
      76 -78.8054      77 -78.6537      78 -78.9911      79 -78.7046      80 -78.6824
      81 -78.9502
```

The point-charge model gives +0.192 eV for the images. Beyond 4.95 Å the 38 far atoms' potentials differ from the model's by −0.086 V, with a scatter of 0.061 V. So E_corr = 0.192 − (−1)(−0.086) = +0.105 eV.

E_defect − E_perfect = −843.9821 − (−845.4959) = 1.514 eV.

With the second sampling of k the same atoms gave this.

```
   1 F= -.84396253E+03 E0= -.84396253E+03  d E =-.590415E-26
```

There the difference is −843.9625 − (−845.4644) = 1.502 eV. The error bar is √(0.012² + 0.061² + 0.003²), which is rounded to 0.06 eV.

Against the pure elements, with E_F = 0, E_f = 1.514 + (0.105) − (−3.410) + (−1)(1.576) = 3.45 ± 0.06 eV. It becomes 3.45 − (−1.64) = 5.09 eV when O-rich and 3.45 − (−1.23) = 4.68 eV when O-poor.

##### Charge −1, another start

VASP printed this energy after each step of the relaxation, in eV, and then these last iterations.

```
   1 F= -.84408030E+03 E0= -.84408030E+03  d E =-.455848E-22
   1 F= -.84408587E+03 E0= -.84408587E+03  d E =-.844086E+03
   2 F= -.84428696E+03 E0= -.84428696E+03  d E =-.844287E+03
   3 F= -.84427761E+03 E0= -.84427761E+03  d E =-.844278E+03
   4 F= -.84431804E+03 E0= -.84431804E+03  d E =-.844318E+03
   5 F= -.84431863E+03 E0= -.84431863E+03  d E =-.844319E+03
   6 F= -.84432486E+03 E0= -.84432486E+03  d E =-.844325E+03
   7 F= -.84432497E+03 E0= -.84432497E+03  d E =-.844325E+03
   8 F= -.84432677E+03 E0= -.84432677E+03  d E =-.844327E+03
   9 F= -.84432728E+03 E0= -.84432728E+03  d E =-.844327E+03
  10 F= -.84432848E+03 E0= -.84432848E+03  d E =-.844328E+03
  11 F= -.84432909E+03 E0= -.84432909E+03  d E =-.844329E+03
  12 F= -.84432947E+03 E0= -.84432947E+03  d E =-.844329E+03
  13 F= -.84433042E+03 E0= -.84433042E+03  d E =-.844330E+03
   1 F= -.84433065E+03 E0= -.84433065E+03  d E =-.620889E-30

       N       E                     dE             d eps       ncg     rms          rms(c)
...
DAV:   4    -0.844331288389E+03    0.17102E-02   -0.68685E-02   928   0.865E-01    0.265E-01
DAV:   5    -0.844331809543E+03   -0.52115E-03   -0.17781E-02   672   0.368E-01    0.302E-01
DAV:   6    -0.844330918581E+03    0.89096E-03   -0.61953E-03   920   0.298E-01    0.126E-01
DAV:   7    -0.844330625578E+03    0.29300E-03   -0.20572E-03   680   0.139E-01    0.595E-02
DAV:   8    -0.844330790594E+03   -0.16502E-03   -0.18215E-03   808   0.149E-01    0.965E-02
DAV:   9    -0.844330649171E+03    0.14142E-03   -0.28725E-04   352   0.103E-01
   1 F= -.84433065E+03 E0= -.84433065E+03  d E =-.620889E-30

  free  energy   TOTEN  =      -844.33064917 eV
  energy  without entropy=     -844.33064917  energy(sigma->0) =     -844.33064917
```

It started from PET-MAD's structure, slightly shaken. In 15 steps F fell by 0.25 eV, E0 ended at −844.3306 eV, and the largest force ended at 0.050 eV/Å. Its electrons are even in number, and this run had no unpaired spins. The relaxation and the second sampling of k took 15 min of wall time on 16 CPU cores.

Its atoms are H 1, O 2 to 46, Zn 47 to 61, As 62 to 71 and Ag 72 to 81. These are the relaxed atoms nearest to the defect, and any others that moved far.

| Atom | From the defect (Å) | Offset x, y, z (Å) | Moved (Å) |
|---|---|---|---|
| H1 (the defect's) | 0.00 | 0.00 0.00 0.00 |  |
| O38 | 0.98 | −0.52 −0.04 0.83 | 0.25 |
| O43 | 2.05 | 2.05 0.07 −0.12 | 0.09 |
| Zn60 | 2.30 | 1.13 −0.19 1.99 | 0.21 |
| O31 | 2.32 | −1.32 −0.64 −1.80 | 0.08 |
| Zn58 | 2.35 | −2.02 −1.20 0.05 | 0.19 |
| Zn59 | 2.37 | −0.93 1.94 0.98 | 0.21 |
| Ag78 | 2.43 | 0.93 −1.40 −1.75 | 0.22 |
| O44 | 2.52 | 0.62 2.42 −0.28 | 0.12 |
| As71 | 2.77 | 2.08 1.66 −0.77 | 0.05 |
| O37 | 3.42 | −1.42 −3.10 −0.25 | 0.04 |
| Ag81 | 3.49 | −0.20 1.90 −2.91 | 0.03 |
| O46 | 3.49 | −2.23 2.67 −0.26 | 0.04 |
| O35 | 3.52 | 1.45 −3.19 −0.29 | 0.02 |
| Ag73 | 4.34 | −2.18 0.02 3.75 | 0.58 |

VASP's levels round the last filled one were these, in eV.

```
 k-point     1 :       0.2300    0.2700    0.2500
  band No.  band energies     occupation
    301       2.2970      2.00000
    302       2.4130      2.00000
    303       2.4434      2.00000
    304       2.4624      2.00000
    305       2.4926      2.00000
    306       4.4125      2.00000
    307       5.5096      0.00000
    308       5.6154      0.00000
    309       5.7554      0.00000
    310       6.2646      0.00000
    311       6.3568      0.00000
    312       6.4531      0.00000
```

The mean potential at the atoms differs from the perfect cell's so that −0.018 eV is added to each, and the perfect cell's highest filled level, 2.411 eV, is taken away. The shares are from VASP's projections on the atoms.

| Band | Level (eV) | Filling | Atoms spanned | Largest shares |
|---|---|---|---|---|
| 306 | 1.98 | 1.00 | 69.7 | Ag73 3%, Ag72 3%, Ag74 3% |
| 307 | 3.08 | 0.00 | 59.4 | Ag73 4%, Ag76 4%, Ag72 3% |

The orbital that holds the electron, or part of it, spans 69.7 atoms and lies near the conduction band's edge, so the electron has gone to the band. Another start for this charge left no carrier in a band, and that one counts as the defect's own state. Its cell's energy is 0.35 eV higher than this, so in this functional it is only metastable.

##### Its transition levels

Of these states, that at +1 is lowest for every Fermi level in the gap.

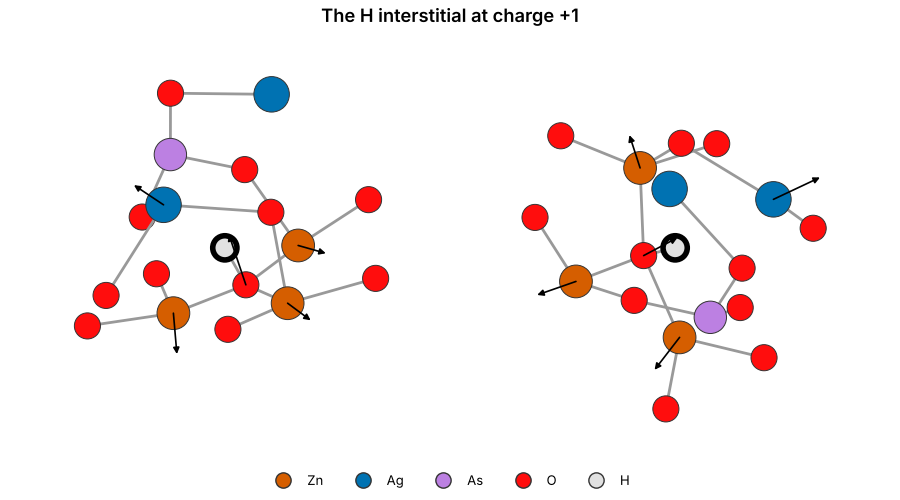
The relaxed atoms within 3.7 Å of the H interstitial at charge +1, in two views. The defect's own atom has a thick black ring. An arrow starts at an atom's new place and shows the move that brought it there, 5 times enlarged, where that is over 0.1 Å.

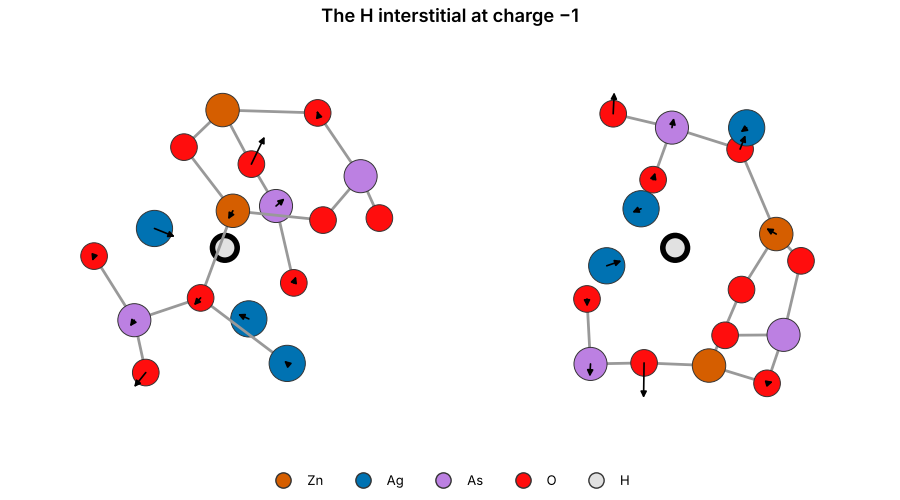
The relaxed atoms within 3.6 Å of the H interstitial at charge −1, in two views. The defect's own atom has a thick black ring. An arrow starts at an atom's new place and shows the move that brought it there, at true scale, where that is over 0.1 Å.

### All the dopants' energies

| Dopant | Charge | O-rich (eV) | O-poor (eV) | Error bar (eV) |
|---|---|---|---|---|
| Sc-on-Zn substitute | +1 | −0.84 | −1.25 | 0.03 |
| Li-on-Zn substitute | 0 | −0.29 | −0.07 | 0.01 |
| Li-on-Zn substitute | −1 | 1.09 | 1.31 | 0.03 |
| Sr-on-Ag substitute | +1 | −1.76 | −2.68 | 0.06 |
| Si-on-As substitute | 0 | 0.74 | 1.15 | 0.01 |
| Si-on-As substitute | −1 | 1.95 | 2.36 | 0.05 |
| N-on-O substitute | 0 | 4.03 | 3.21 | 0.01 |
| N-on-O substitute | −1 | 5.48 | 4.65 | 0.06 |
| F-on-O substitute | +1 | −0.84 | −1.19 | 0.04 |
| H interstitial | +1 | −0.90 | −1.31 | 0.04 |
| H interstitial | −1 | 5.09 | 4.68 | 0.06 |

These are for a Fermi level at the valence band's top. A value that stays negative at the crystal's own Fermi level means that the dopant would alloy with it, or form a compound that wasn't counted.

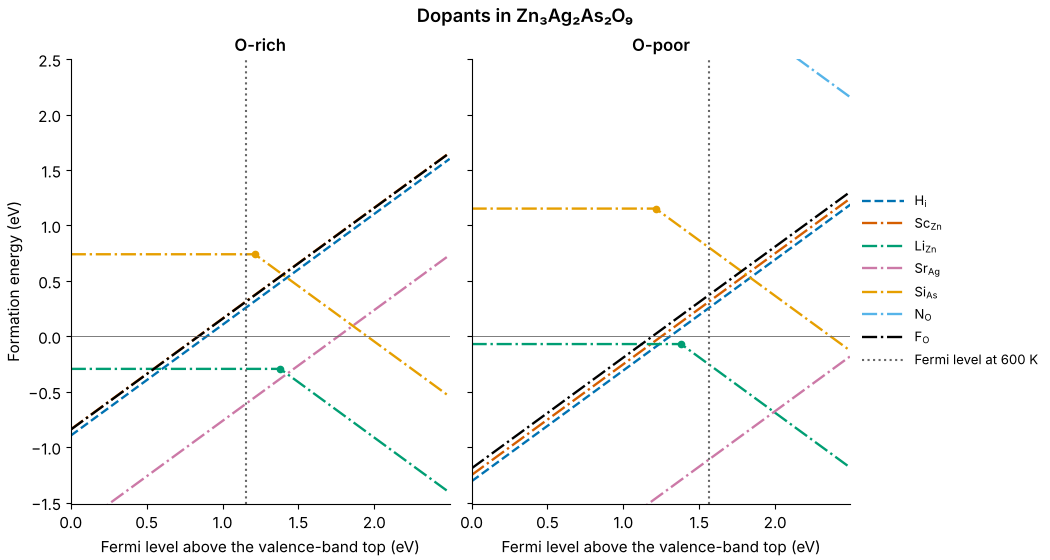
Each dopant's formation energy against the Fermi level, in the lowest of the charge states that gave an energy, under O-rich and O-poor conditions. A line's slope is the charge, and a dot is a transition level. Each dopant is as rich as its element and the binaries that were calculated allow, and its subscript is the site that it takes, or i between the sites. The dotted line is the Fermi level at which the undoped crystal is neutral at 600 K. Lines above 2.5 eV or below −1.5 eV are cut off.

| Dopant | Transition levels (eV above the valence band's top) |
|---|---|
| Sc-on-Zn substitute | +1 throughout, of the charges tried |
| Li-on-Zn substitute | (0/−1) at 1.38 ± 0.03; at 0 the hole is mainly on a host Ag |
| Sr-on-Ag substitute | +1 throughout, of the charges tried |
| Si-on-As substitute | (0/−1) at 1.21 ± 0.04; at 0 the hole is mainly on a host Ag |
| N-on-O substitute | (0/−1) at 1.44 ± 0.06 |
| F-on-O substitute | +1 throughout, of the charges tried |
| H interstitial | +1 throughout, of the charges tried |

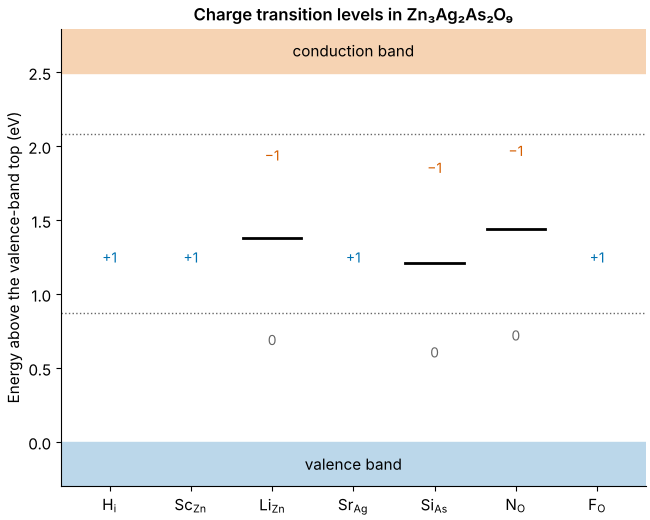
Each dopant's transition levels in the gap, as black bars, with the charge that it takes for a Fermi level between them. Only some charges were tried, so a level can be missing, most of all for a dear defect. One without a bar keeps one of those charges across the gap, and a range too narrow for a label has none. The band edges are HSE06's, and the dotted lines are those of r²SCAN+rVV10.

### What doping would give

For each dopant the neutrality of the crystal was solved again, with 1.0×10¹⁸ of its atoms per cm³ put in whether or not they would dissolve. The native defects reach equilibrium with them at 600 K, and all are then frozen and cooled to 300 K. Where native defects are cheap they take up a dopant's charge, and the carriers stay near the undoped crystal's, which has 4.0×10¹ holes and under 1 electrons per cm³ when O-rich and under 1 holes and 9.7×10² electrons per cm³ when O-poor.

| Dopant | Condition | Fermi level at 600 K (eV) | Commonest native defect (cm⁻³) | Fermi level at 300 K (eV) | Free holes (cm⁻³) | Free electrons (cm⁻³) | Self-trapped carriers (cm⁻³) | The sought free carrier, middle 68% of 150 draws from the error bars |
|---|---|---|---|---|---|---|---|---|
| Sc-on-Zn substitute | O-rich | 1.36 | Ag vacancy, 1.0×10¹⁸ | 1.25 | under 1 | under 1 | under 1 | electrons, under 1 to 2.1×10⁰ |
| Sc-on-Zn substitute | O-poor | 1.78 | Ag vacancy, 1.0×10¹⁸ | 1.68 | under 1 | 6.7×10⁴ | under 1 | electrons, 2.0×10⁴ to 2.5×10⁵ |
| Li-on-Zn substitute | O-rich | 1.14 | Ag-on-Zn antisite, 2.0×10¹⁷ | 1.21 | 2.9×10⁰ | under 1 | under 1 | holes, under 1 to 3.3×10¹ |
| Li-on-Zn substitute | O-poor | 1.39 | Ag interstitial, 4.3×10¹⁷ | 1.38 | under 1 | under 1 | under 1 | holes, under 1 |
| Sr-on-Ag substitute | O-rich | 1.36 | Ag vacancy, 1.0×10¹⁸ | 1.25 | under 1 | under 1 | under 1 | electrons, under 1 to 2.1×10⁰ |
| Sr-on-Ag substitute | O-poor | 1.78 | Ag vacancy, 1.0×10¹⁸ | 1.68 | under 1 | 6.7×10⁴ | under 1 | electrons, 2.0×10⁴ to 2.5×10⁵ |
| Si-on-As substitute | O-rich | 1.08 | Ag-on-Zn antisite, 2.0×10¹⁷ | 1.14 | 3.1×10¹ | under 1 | under 1 | holes, 5.9×10⁰ to 2.0×10² |
| Si-on-As substitute | O-poor | 1.36 | Ag interstitial, 7.4×10¹⁷ | 1.29 | under 1 | under 1 | under 1 | holes, under 1 |
| N-on-O substitute | O-rich | 1.15 | Ag-on-Zn antisite, 2.0×10¹⁷ | 1.15 | 2.3×10¹ | under 1 | under 1 | holes, under 1 to 7.5×10¹ |
| N-on-O substitute | O-poor | 1.41 | Ag interstitial, 2.8×10¹⁷ | 1.43 | under 1 | 4.1×10⁰ | under 1 | holes, under 1 |
| F-on-O substitute | O-rich | 1.36 | Ag vacancy, 1.0×10¹⁸ | 1.25 | under 1 | under 1 | under 1 | electrons, under 1 to 2.1×10⁰ |
| F-on-O substitute | O-poor | 1.78 | Ag vacancy, 1.0×10¹⁸ | 1.68 | under 1 | 6.7×10⁴ | under 1 | electrons, 2.0×10⁴ to 2.5×10⁵ |
| H interstitial | O-rich | 1.36 | Ag vacancy, 1.0×10¹⁸ | 1.25 | under 1 | under 1 | under 1 | electrons, under 1 to 1.4×10⁰ |
| H interstitial | O-poor | 1.78 | Ag vacancy, 1.0×10¹⁸ | 1.68 | under 1 | 6.7×10⁴ | under 1 | electrons, 1.9×10⁴ to 3.9×10⁵ |

### Limits

Each dopant was tried on one site, from one start for each charge, or from two spin states for a second carrier on an anion or in a d shell, and all of hydrogen's charges started from its neutral structure, and −1 was also started in the void furthest from the anions, where it may have bonded to a cation. One that would rather sit elsewhere, or pair with a native defect, could compensate itself, and that wasn't tested. The error bars leave out the cell's size and the functional.

